# Simulated properties of RbMg2Tl4HgI10, polymorph S27

The nominal charges in RbMg2Tl4HgI10 are Rb +1, Mg +2, Tl +1, Hg +1 and I -1. A structure search gave the polymorphs and their orderings their names. “The learned potential” is the interatomic potential of that search. Our DFT code, like VASP, is a plane-wave DFT code. These logs supplement a report on the compound, whose other calculations supply the inputs that aren't derived here.

S27, an ordered state, as relaxed in r²SCAN+rVV10 with no U, in fractional coordinates:
C222; a 13.069, b 16.350, c 13.284, α 90.0, β 90.0, γ 90.0
Rb 2d 0.000 0.000 0.500
Rb 2c 0.500 0.000 0.500
Mg 8l 0.756 0.000 0.241
Tl 8l 0.392 0.249 0.738
Tl 4k 0.250 0.750 0.890
Tl 4k 0.250 0.250 0.401
Hg 4g 0.500 0.079 0.000
I 8l 0.754 0.108 0.088
I 8l 0.588 0.391 0.748
I 8l 0.408 0.104 0.250
I 8l 0.753 0.900 0.594
I 4h 0.500 0.755 0.500
I 4g 0.500 0.753 0.000
Rb has 10 I at 3.83–4.18 Å; Mg has 4 I at 2.70–2.75 Å; Tl has 8 I at 3.47–3.77 Å; Hg has 1 I at 2.73 Å.
By those neighbours, the Rb polyhedra share corners and edges with one another and form sheets; no two Mg share an anion; the Tl polyhedra share corners and faces with one another and form sheets; no two Hg share an anion. All the bonds between cations and anions together form a three-dimensional network.

A calculation below may use another cell or other axes, or relax the structure again.

## Charges and bonding of RbMg2Tl4HgI10 in polymorph S27

It is one ordered structure, in space group C222.

Bader's analysis divides space at the surfaces across which the electron density has no gradient, so that each nucleus has a basin. The basins were found in the density of all electrons, rebuilt from the projector-augmented waves, with the weights of Yu and Trinkle in critic2. The smooth valence density was then added up in them, since a grid can't resolve the cusps at the nuclei.

The cell has 36 atoms, and these vectors in Å, which fix the axes x, y and z and all fractional coordinates: a₁ = (6.5347, -8.1751, 0.0000); a₂ = (6.5347, 8.1751, 0.0000); a₃ = (0.0000, 0.0000, 13.2836). The density is that of r²SCAN+rVV10 in VASP at 600 eV, on a 2×2×2 mesh of k-points, and is tabulated on a grid of 180×180×240 points.

```
       N       E                     dE             d eps       ncg     rms          rms(c)
DAV:   1    -0.108677517169E+04   -0.10868E+04   -0.17807E-04  3705   0.310E-02    0.899E-02
DAV:   2    -0.108677517232E+04   -0.63343E-06   -0.70526E-06  1965   0.154E-02    0.849E-02
DAV:   3    -0.108677517488E+04   -0.25611E-05   -0.78642E-06  2130   0.174E-02    0.780E-03
DAV:   4    -0.108677517443E+04    0.45471E-06   -0.30622E-06  1620   0.141E-02    0.520E-03
DAV:   5    -0.108677517376E+04    0.66977E-06   -0.25888E-06  1680   0.100E-02
   1 F= -.10867752E+04 E0= -.10867752E+04  d E =-.492123E-40
```

This is critic2's table, with the atoms in order of atomic number. Volumes are in bohr³, each of 0.14818 Å³. The last column has the valence electrons in each basin, and the columns cp, ncp and mult, which label the sites, aren't used. Nor are Pop and Lap, the sums of the whole density and its Laplacian, which the cusps spoil.

```
* Integrated atomic properties
# Integrable properties 1 to 4
# Id   cp   ncp   Name  Z   mult     Volume            Pop             Lap          electrons
  1    1    1      Mg   12  --   5.01296378E+01  1.05829499E+01  9.37848547E-02  4.04184231E-01
  2    2    1      Mg   12  --   5.01296378E+01  1.05829499E+01  9.37848548E-02  4.04184231E-01
  3    3    1      Mg   12  --   5.01296378E+01  1.05829499E+01  9.37848547E-02  4.04184231E-01
  4    4    1      Mg   12  --   5.01296378E+01  1.05829499E+01  9.37848549E-02  4.04184231E-01
  5    5    2      Rb   37  --   2.06417453E+02  1.00226501E+02  5.84680783E+01  8.15231294E+00
  6    6    3      Rb   37  --   2.06952052E+02  1.00225499E+02  9.25584499E+01  8.15130946E+00
  7    7    4      I    53  --   3.63840919E+02  5.31788582E+01 -5.20707498E-01  7.71223098E+00
  8    8    5      I    53  --   3.68687965E+02  5.20863456E+01  1.86258541E+00  7.73613698E+00
  9    9    6      I    53  --   3.33881171E+02  5.31560890E+01 -6.13851182E-01  7.72206070E+00
  10   10   7      I    53  --   3.42650429E+02  5.19212162E+01 -2.61174312E+00  7.74687336E+00
  11   11   8      I    53  --   3.24411619E+02  1.69412717E+02 -7.09933712E+01  7.64854583E+00
  12   12   9      I    53  --   3.00107930E+02  5.16917285E+01 -2.53188053E-01  7.35473535E+00
  13   13   8      I    53  --   3.24411619E+02  1.69412717E+02 -7.09933712E+01  7.64854583E+00
  14   14   9      I    53  --   3.00107930E+02  5.16917285E+01 -2.53188059E-01  7.35473535E+00
  15   15   6      I    53  --   3.33881171E+02  5.31560890E+01 -6.13851234E-01  7.72206070E+00
  16   16   5      I    53  --   3.68687965E+02  5.20863456E+01  1.86258533E+00  7.73613698E+00
  17   17   6      I    53  --   3.33881171E+02  5.31560890E+01 -6.13851234E-01  7.72206070E+00
  18   18   5      I    53  --   3.68687965E+02  5.20863456E+01  1.86258530E+00  7.73613698E+00
  19   19   5      I    53  --   3.68687965E+02  5.20863456E+01  1.86258541E+00  7.73613698E+00
  20   20   7      I    53  --   3.42650429E+02  5.19212162E+01 -2.61174315E+00  7.74687336E+00
  21   21   4      I    53  --   3.63840919E+02  5.31788582E+01 -5.20707436E-01  7.71223098E+00
  22   22   6      I    53  --   3.33881171E+02  5.31560890E+01 -6.13851186E-01  7.72206070E+00
  23   23   4      I    53  --   3.63840919E+02  5.31788582E+01 -5.20707499E-01  7.71223098E+00
  24   24   7      I    53  --   3.42650429E+02  5.19212162E+01 -2.61174316E+00  7.74687336E+00
  25   25   4      I    53  --   3.63840919E+02  5.31788582E+01 -5.20707496E-01  7.71223098E+00
  26   26   7      I    53  --   3.42650429E+02  5.19212162E+01 -2.61174314E+00  7.74687336E+00
  27   27   10     Hg   80  --   1.93499323E+02  7.84548349E+01  1.09219981E+00  1.96893311E+01
  28   28   10     Hg   80  --   1.93499323E+02  7.84548349E+01  1.09219981E+00  1.96893311E+01
  29   29   11     Tl   81  --   2.10201362E+02  7.77069557E+01  1.54829885E-01  1.43792316E+01
  30   30   11     Tl   81  --   2.10201362E+02  7.77069557E+01  1.54829894E-01  1.43792316E+01
  31   31   11     Tl   81  --   2.10201362E+02  7.77069557E+01  1.54829893E-01  1.43792316E+01
  32   32   11     Tl   81  --   2.10201362E+02  7.77069557E+01  1.54829888E-01  1.43792316E+01
  33   33   12     Tl   81  --   2.10610058E+02  8.37031971E+01  2.20595304E+00  1.43754408E+01
  34   34   13     Tl   81  --   2.14742627E+02  1.39011395E+02 -4.29465438E+00  1.43787006E+01
  35   35   12     Tl   81  --   2.10610058E+02  8.37031971E+01  2.20595309E+00  1.43754408E+01
  36   36   13     Tl   81  --   2.14742627E+02  1.39011395E+02 -4.29465432E+00  1.43787006E+01
------------------------------------------------------------------------------------------------
  Sum                            9.57767855E+03  2.43952940E+03 -1.00154107E-09  3.26000001E+02
```

critic2 took 13.5 s, reading the grids included, with 16 threads (Intel(R) Xeon(R) Processor).

The basins hold 326.000 of the cell's 326 valence electrons, and fill 1419.27 of its 1419.27 Å³. An atom's charge is the valence count that the calculation gives it, less the electrons N in its basin. Its radius is that of a sphere of the basin's volume.

| Site | Atoms | Fractional position | Valence | N | Charge (e) | Volume (Å³) | Radius (Å) |
| --- | --- | --- | --- | --- | --- | --- | --- |
| Rb1 | 1 | 0.000 0.000 0.500 | 9 | 8.152 | +0.848 | 30.59 | 1.94 |
| Rb2 | 1 | 0.500 0.500 0.500 | 9 | 8.151 | +0.849 | 30.67 | 1.94 |
| Mg | 4 | 0.756 0.755 0.241 | 2 | 0.404 | +1.596 | 7.43 | 1.21 |
| Tl1 | 4 | 0.143 0.640 0.738 | 15 | 14.379 | +0.621 | 31.15 | 1.95 |
| Tl2 | 2 | 0.500 0.000 0.890 | 15 | 14.375 | +0.625 | 31.21 | 1.95 |
| Tl3 | 2 | 0.000 0.500 0.401 | 15 | 14.379 | +0.621 | 31.82 | 1.97 |
| Hg | 2 | 0.421 0.579 0.000 | 20 | 19.689 | +0.311 | 28.67 | 1.90 |
| I1 | 4 | 0.646 0.862 0.088 | 7 | 7.712 | -0.712 | 53.92 | 2.34 |
| I2 | 4 | 0.196 0.979 0.748 | 7 | 7.736 | -0.736 | 54.63 | 2.35 |
| I3 | 4 | 0.304 0.512 0.250 | 7 | 7.722 | -0.722 | 49.48 | 2.28 |
| I4 | 4 | 0.853 0.653 0.594 | 7 | 7.747 | -0.747 | 50.78 | 2.30 |
| I5 | 2 | 0.745 0.255 0.500 | 7 | 7.649 | -0.649 | 48.07 | 2.26 |
| I6 | 2 | 0.747 0.253 0.000 | 7 | 7.355 | -0.355 | 44.47 | 2.20 |

For an error bar the charges were found again in r²SCAN with lighter settings: 500 eV, a 1×1×1 mesh, a grid of 144×144×192 points and no rVV10.

```
* Integrated atomic properties
# Integrable properties 1 to 4
# Id   cp   ncp   Name  Z   mult     Volume            Pop             Lap          electrons
  1    1    1      Mg   12  --   5.02822422E+01  1.05144665E+01  2.91757796E-01  4.04678658E-01
  2    2    1      Mg   12  --   5.02822422E+01  1.05144665E+01  2.91757793E-01  4.04678658E-01
  3    3    1      Mg   12  --   5.02822422E+01  1.05144665E+01  2.91757803E-01  4.04678658E-01
  4    4    1      Mg   12  --   5.02822422E+01  1.05144665E+01  2.91757796E-01  4.04678658E-01
  5    5    2      Rb   37  --   2.06447732E+02  1.62860494E+02 -2.88956486E+01  8.14980929E+00
  6    6    3      Rb   37  --   2.06970743E+02  1.62859651E+02  5.55680466E+01  8.14888076E+00
  7    7    4      I    53  --   3.63583212E+02  6.25473320E+01  3.25210724E+00  7.70707676E+00
  8    8    5      I    53  --   3.68519271E+02  5.24466567E+01 -3.27982469E+00  7.73531683E+00
  9    9    6      I    53  --   3.33847948E+02  5.72731167E+01  8.21676547E+00  7.72195333E+00
  10   10   7      I    53  --   3.42350070E+02  1.00405981E+02 -5.01335438E-01  7.74269330E+00
  11   11   8      I    53  --   3.24927437E+02  5.33291298E+01 -2.01630624E+01  7.66416225E+00
  12   12   9      I    53  --   3.00529387E+02  5.11481008E+01 -3.03567366E+00  7.36192809E+00
  13   13   8      I    53  --   3.24927437E+02  5.33291298E+01 -2.01630624E+01  7.66416225E+00
  14   14   9      I    53  --   3.00529387E+02  5.11481008E+01 -3.03567367E+00  7.36192809E+00
  15   15   6      I    53  --   3.33847948E+02  5.72731167E+01  8.21676545E+00  7.72195333E+00
  16   16   5      I    53  --   3.68519271E+02  5.24466567E+01 -3.27982494E+00  7.73531683E+00
  17   17   6      I    53  --   3.33847948E+02  5.72731167E+01  8.21676545E+00  7.72195333E+00
  18   18   5      I    53  --   3.68519271E+02  5.24466567E+01 -3.27982483E+00  7.73531683E+00
  19   19   5      I    53  --   3.68519271E+02  5.24466567E+01 -3.27982462E+00  7.73531683E+00
  20   20   7      I    53  --   3.42350070E+02  1.00405981E+02 -5.01335089E-01  7.74269330E+00
  21   21   4      I    53  --   3.63583212E+02  6.25473320E+01  3.25210773E+00  7.70707676E+00
  22   22   6      I    53  --   3.33847948E+02  5.72731167E+01  8.21676551E+00  7.72195333E+00
  23   23   4      I    53  --   3.63583212E+02  6.25473320E+01  3.25210733E+00  7.70707676E+00
  24   24   7      I    53  --   3.42350070E+02  1.00405981E+02 -5.01335450E-01  7.74269330E+00
  25   25   4      I    53  --   3.63583212E+02  6.25473320E+01  3.25210777E+00  7.70707676E+00
  26   26   7      I    53  --   3.42350070E+02  1.00405981E+02 -5.01335046E-01  7.74269330E+00
  27   27   10     Hg   80  --   1.93449068E+02  7.36963457E+01 -2.51708777E+00  1.96900027E+01
  28   28   10     Hg   80  --   1.93449068E+02  7.36963457E+01 -2.51708776E+00  1.96900027E+01
  29   29   11     Tl   81  --   2.10385436E+02  7.49442315E+01  6.18107887E-01  1.43821752E+01
  30   30   11     Tl   81  --   2.10385436E+02  7.49442315E+01  6.18107944E-01  1.43821752E+01
  31   31   11     Tl   81  --   2.10385436E+02  7.49442315E+01  6.18107905E-01  1.43821752E+01
  32   32   11     Tl   81  --   2.10385436E+02  7.49442315E+01  6.18107932E-01  1.43821752E+01
  33   33   12     Tl   81  --   2.10668031E+02  6.02637344E+02  7.12281819E+00  1.43735770E+01
  34   34   13     Tl   81  --   2.14619756E+02  1.90032363E+02 -1.19383508E+01  1.43731965E+01
  35   35   12     Tl   81  --   2.10668031E+02  6.02637344E+02  7.12281838E+00  1.43735770E+01
  36   36   13     Tl   81  --   2.14619756E+02  1.90032363E+02 -1.19383508E+01  1.43731965E+01
------------------------------------------------------------------------------------------------
  Sum                            9.57767855E+03  3.69993385E+03 -1.05549347E-09  3.26000000E+02
```

critic2 took 9.5 s, reading the grids included, with 16 threads (Intel(R) Xeon(R) Processor).

Then they were found with those settings in the hybrid HSE06.

```
       N       E                     dE             d eps       ncg     rms          rms(c)
DAV:   1    -0.107664990844E+03   -0.10766E+03   -0.54181E+00   480   0.634E+00    0.480E+00
DAV:   2    -0.107766878219E+03   -0.10189E+00   -0.84293E-01   720   0.238E+00    0.710E+00
DAV:   3    -0.107766666622E+03    0.21160E-03   -0.37663E-02   780   0.450E-01    0.498E+00
DAV:   4    -0.107763966580E+03    0.27000E-02   -0.63549E-03   720   0.199E-01    0.402E+00
DAV:   5    -0.107762568385E+03    0.13982E-02   -0.12080E-03   480   0.119E-01    0.301E+00
DAV:   6    -0.107761865475E+03    0.70291E-03   -0.59368E-04   420   0.111E-01    0.225E+00
DAV:   7    -0.107761518785E+03    0.34669E-03   -0.49608E-04   420   0.879E-02    0.169E+00
DAV:   8    -0.107761355011E+03    0.16377E-03   -0.35791E-04   420   0.908E-02    0.126E+00
DAV:   9    -0.107761277597E+03    0.77414E-04   -0.28054E-04   420   0.686E-02    0.946E-01
DAV:  10    -0.107761243443E+03    0.34153E-04   -0.18815E-04   420   0.704E-02    0.707E-01
DAV:  11    -0.107761230312E+03    0.13131E-04   -0.14164E-04   420   0.548E-02    0.526E-01
DAV:  12    -0.107761227023E+03    0.32887E-05   -0.97274E-05   420   0.501E-02    0.390E-01
DAV:  13    -0.107761228001E+03   -0.97802E-06   -0.70765E-05   420   0.397E-02    0.288E-01
DAV:  14    -0.107761230915E+03   -0.29131E-05   -0.52380E-05   420   0.373E-02
   1 F= -.10776123E+03 E0= -.10776123E+03  d E =-.199573E-53
```

```
* Integrated atomic properties
# Integrable properties 1 to 4
# Id   cp   ncp   Name  Z   mult     Volume            Pop             Lap          electrons
  1    1    1      Mg   12  --   5.12906878E+01  1.05341814E+01  1.82043267E-01  4.23097515E-01
  2    2    1      Mg   12  --   5.12907000E+01  1.05341814E+01  1.82020673E-01  4.23099464E-01
  3    3    1      Mg   12  --   5.12907217E+01  1.05341821E+01  1.82051962E-01  4.23099589E-01
  4    4    1      Mg   12  --   5.12905108E+01  1.05341794E+01  1.82094511E-01  4.23097590E-01
  5    5    2      Rb   37  --   2.06887038E+02  1.62866083E+02 -1.83895721E+01  8.15139088E+00
  6    6    3      Rb   37  --   2.07412775E+02  1.62865150E+02  4.94031563E+01  8.15051760E+00
  7    7    4      I    53  --   3.63592521E+02  6.25508796E+01  3.40619190E+00  7.71132366E+00
  8    8    5      I    53  --   3.68339890E+02  5.24478457E+01 -2.45730987E+00  7.73686464E+00
  9    9    6      I    53  --   3.33766813E+02  5.72765275E+01  4.70531218E+00  7.72557550E+00
  10   10   7      I    53  --   3.42165184E+02  1.00407292E+02 -8.83762960E-01  7.74397754E+00
  11   11   8      I    53  --   3.25175506E+02  5.33393689E+01 -2.45052383E+01  7.67443034E+00
  12   12   9      I    53  --   3.00969290E+02  5.11640842E+01 -2.29232645E+00  7.37837614E+00
  13   13   8      I    53  --   3.25175474E+02  5.33393730E+01 -2.45058379E+01  7.67442855E+00
  14   14   9      I    53  --   3.00969011E+02  5.11640749E+01 -2.29218286E+00  7.37837714E+00
  15   15   6      I    53  --   3.33766797E+02  5.72765264E+01  4.70392157E+00  7.72557291E+00
  16   16   5      I    53  --   3.68339925E+02  5.24478650E+01 -2.45566352E+00  7.73686519E+00
  17   17   6      I    53  --   3.33766929E+02  5.72765409E+01  4.70738143E+00  7.72557366E+00
  18   18   5      I    53  --   3.68339820E+02  5.24478551E+01 -2.45750166E+00  7.73686691E+00
  19   19   5      I    53  --   3.68339746E+02  5.24478479E+01 -2.45591268E+00  7.73686492E+00
  20   20   7      I    53  --   3.42165226E+02  1.00407285E+02 -8.80132181E-01  7.74397733E+00
  21   21   4      I    53  --   3.63592663E+02  6.25508570E+01  3.40456066E+00  7.71132273E+00
  22   22   6      I    53  --   3.33766795E+02  5.72765476E+01  4.70666767E+00  7.72557328E+00
  23   23   4      I    53  --   3.63592369E+02  6.25508654E+01  3.40407554E+00  7.71132165E+00
  24   24   7      I    53  --   3.42165280E+02  1.00407279E+02 -8.81515527E-01  7.74397946E+00
  25   25   4      I    53  --   3.63592782E+02  6.25508744E+01  3.40584243E+00  7.71132348E+00
  26   26   7      I    53  --   3.42165309E+02  1.00407300E+02 -8.84105225E-01  7.74397943E+00
  27   27   10     Hg   80  --   1.92738958E+02  7.36775461E+01  3.73047485E+00  1.96713127E+01
  28   28   10     Hg   80  --   1.92739250E+02  7.36775510E+01  3.72640526E+00  1.96713197E+01
  29   29   11     Tl   81  --   2.10016772E+02  7.49278230E+01  8.82078032E-01  1.43657292E+01
  30   30   11     Tl   81  --   2.10016607E+02  7.49278232E+01  8.81859496E-01  1.43657284E+01
  31   31   11     Tl   81  --   2.10016769E+02  7.49278215E+01  8.82066084E-01  1.43657295E+01
  32   32   11     Tl   81  --   2.10016785E+02  7.49278252E+01  8.81928458E-01  1.43657290E+01
  33   33   12     Tl   81  --   2.10260871E+02  6.02620762E+02  7.78828357E+00  1.43561228E+01
  34   34   13     Tl   81  --   2.14201025E+02  1.90014709E+02 -1.18985929E+01  1.43556641E+01
  35   35   12     Tl   81  --   2.10260767E+02  6.02620761E+02  7.78897881E+00  1.43561220E+01
  36   36   13     Tl   81  --   2.14200985E+02  1.90014714E+02 -1.18977407E+01  1.43556650E+01
------------------------------------------------------------------------------------------------
  Sum                            9.57767855E+03  3.69994238E+03  1.91795024E-10  3.26000000E+02
```

The error bar is the root of the sum of the squares of the two changes in each element's mean. It covers the settings and the choice between these two functionals, and not the choice of how to divide space.

| Element | First run (e) | Lighter settings (e) | HSE06 (e) | ± |
| --- | --- | --- | --- | --- |
| Rb | +0.848 | +0.851 | +0.849 | 0.003 |
| Mg | +1.596 | +1.595 | +1.577 | 0.018 |
| Tl | +0.622 | +0.622 | +0.639 | 0.017 |
| Hg | +0.311 | +0.310 | +0.329 | 0.019 |
| I | -0.684 | -0.684 | -0.689 | 0.005 |

Hirshfeld's rule divides space otherwise. It shares the density at each point among the atoms in proportion to their free, neutral densities, and usually gives smaller charges. Here it was applied to the smooth valence density of the first run.

```
* Integrated atomic properties
# Integrable properties 1 to 4
# Id   cp   ncp   Name  Z   mult     Volume            Pop             Lap          electrons
  1    1    1      Mg   12  --   1.90094989E+02  1.19386082E+01  1.57452674E+00  1.74845908E+00
  2    2    1      Mg   12  --   1.90094989E+02  1.19386082E+01  1.57452674E+00  1.74845908E+00
  3    3    1      Mg   12  --   1.90094989E+02  1.19386082E+01  1.57452674E+00  1.74845908E+00
  4    4    1      Mg   12  --   1.90094989E+02  1.19386082E+01  1.57452674E+00  1.74845908E+00
  5    5    2      Rb   37  --   3.17329420E+02  1.00929714E+02  1.37395347E+00  8.82544713E+00
  6    6    3      Rb   37  --   3.15880643E+02  1.00929882E+02  1.38770579E+00  8.82602986E+00
  7    7    4      I    53  --   2.98526858E+02  5.26511781E+01 -6.60740632E-01  7.19310697E+00
  8    8    5      I    53  --   2.98481250E+02  5.15151035E+01 -7.70709147E-01  7.17582466E+00
  9    9    6      I    53  --   2.71566328E+02  5.25973795E+01 -7.42134225E-01  7.17463181E+00
  10   10   7      I    53  --   2.73383392E+02  5.13157438E+01 -8.51721467E-01  7.15511207E+00
  11   11   8      I    53  --   2.74882232E+02  1.69015514E+02 -6.69789885E-01  7.26283016E+00
  12   12   9      I    53  --   2.78072397E+02  5.14577998E+01 -1.72161796E-01  7.13396030E+00
  13   13   8      I    53  --   2.74882232E+02  1.69015514E+02 -6.69789913E-01  7.26283016E+00
  14   14   9      I    53  --   2.78072397E+02  5.14577998E+01 -1.72161796E-01  7.13396030E+00
  15   15   6      I    53  --   2.71566328E+02  5.25973795E+01 -7.42134224E-01  7.17463181E+00
  16   16   5      I    53  --   2.98481250E+02  5.15151035E+01 -7.70709147E-01  7.17582466E+00
  17   17   6      I    53  --   2.71566328E+02  5.25973795E+01 -7.42134225E-01  7.17463181E+00
  18   18   5      I    53  --   2.98481250E+02  5.15151035E+01 -7.70709147E-01  7.17582466E+00
  19   19   5      I    53  --   2.98481250E+02  5.15151035E+01 -7.70709147E-01  7.17582466E+00
  20   20   7      I    53  --   2.73383392E+02  5.13157438E+01 -8.51721467E-01  7.15511207E+00
  21   21   4      I    53  --   2.98526858E+02  5.26511781E+01 -6.60740632E-01  7.19310697E+00
  22   22   6      I    53  --   2.71566328E+02  5.25973795E+01 -7.42134224E-01  7.17463181E+00
  23   23   4      I    53  --   2.98526858E+02  5.26511781E+01 -6.60740632E-01  7.19310697E+00
  24   24   7      I    53  --   2.73383392E+02  5.13157438E+01 -8.51721467E-01  7.15511207E+00
  25   25   4      I    53  --   2.98526858E+02  5.26511781E+01 -6.60740632E-01  7.19310697E+00
  26   26   7      I    53  --   2.73383392E+02  5.13157438E+01 -8.51721467E-01  7.15511207E+00
  27   27   10     Hg   80  --   2.04718987E+02  7.85628649E+01 -1.81648345E-01  1.97873946E+01
  28   28   10     Hg   80  --   2.04718987E+02  7.85628649E+01 -1.81648345E-01  1.97873946E+01
  29   29   11     Tl   81  --   2.61103639E+02  7.81151855E+01  6.34128263E-01  1.47746994E+01
  30   30   11     Tl   81  --   2.61103639E+02  7.81151855E+01  6.34128263E-01  1.47746994E+01
  31   31   11     Tl   81  --   2.61103639E+02  7.81151855E+01  6.34128263E-01  1.47746994E+01
  32   32   11     Tl   81  --   2.61103639E+02  7.81151855E+01  6.34128263E-01  1.47746994E+01
  33   33   12     Tl   81  --   2.64558868E+02  8.41222496E+01  6.70329766E-01  1.47811391E+01
  34   34   13     Tl   81  --   2.63688849E+02  1.39410079E+02  6.05741590E-01  1.47652700E+01
  35   35   12     Tl   81  --   2.64558868E+02  8.41222496E+01  6.70329767E-01  1.47811391E+01
  36   36   13     Tl   81  --   2.63688849E+02  1.39410079E+02  6.05741590E-01  1.47652700E+01
------------------------------------------------------------------------------------------------
  Sum                            9.57767855E+03  2.43952940E+03  2.74673605E-08  3.26000001E+02
```

critic2 took 30.6 s, reading the grids included, with 16 threads (Intel(R) Xeon(R) Processor).

| Element | Valence | Mean N | Hirshfeld charge (e) | Bader charge (e) |
| --- | --- | --- | --- | --- |
| Rb | 9 | 8.826 | +0.174 | +0.848 |
| Mg | 2 | 1.748 | +0.252 | +1.596 |
| Tl | 15 | 14.774 | +0.226 | +0.622 |
| Hg | 20 | 19.787 | +0.213 | +0.311 |
| I | 7 | 7.179 | -0.179 | -0.684 |

The nominal charges are oxidation states that were assumed with the composition, and not calculated, so they need not be this structure's. Against them the mean Bader charges are Rb +0.85 for +1 (85%), Mg +1.60 for +2 (80%), Tl +0.62 for +1 (62%), Hg +0.31 for +1 (31%) and I -0.68 for -1 (68%).

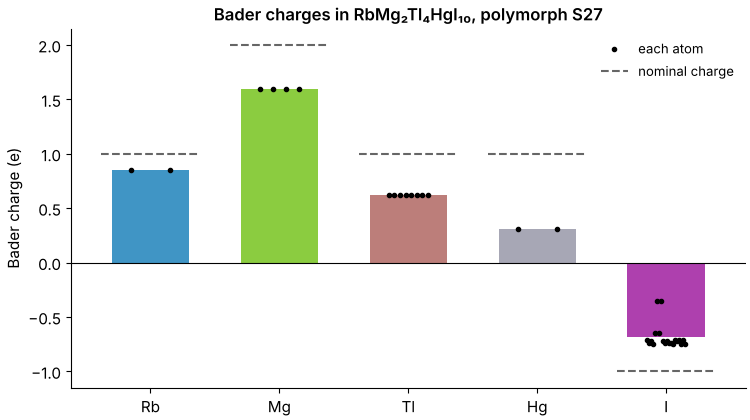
The Bader charge of each atom (dots) and each element's mean (bars), with the assumed nominal charges (dashed).

Neighbours are pairs with no third atom in the sphere that they span, and within 1.2 times either atom's nearest distance, with each distance scaled by the two covalent radii. A contact with under a fifth of the density of the densest one between the same elements is left out, as is one whose line dips twice. Along each pair's straight line the density of all electrons was interpolated, and its least value found. That lies close to the bond critical point of an unbent bond. It is low where closed shells touch, and higher where electrons are shared. Its place divides the distance into two radii.

| Pair | Distance (Å) | In the cell | Least density (e/Å³) | First radius (Å) | Second radius (Å) |
| --- | --- | --- | --- | --- | --- |
| Hg–Hg | 2.593 | 1 | 0.519 | 1.30 | 1.30 |
| Hg–I6 | 2.735 | 2 | 0.435 | 1.31 | 1.42 |
| Mg–I1 | 2.696 | 4 | 0.208 | 0.97 | 1.73 |
| Mg–I2 | 2.710 | 4 | 0.202 | 0.98 | 1.73 |
| Mg–I3 | 2.735 | 4 | 0.192 | 0.98 | 1.75 |
| Mg–I4 | 2.746 | 4 | 0.188 | 0.99 | 1.76 |
| Tl1–I2 | 3.466 | 4 | 0.107 | 1.66 | 1.80 |
| Tl1–I5 | 3.470 | 4 | 0.116 | 1.63 | 1.84 |
| Tl2–I1 | 3.505 | 4 | 0.100 | 1.68 | 1.82 |
| Tl3–I5 | 3.526 | 4 | 0.106 | 1.66 | 1.87 |
| Tl1–I3 | 3.528 | 4 | 0.096 | 1.69 | 1.83 |
| Tl3–I4 | 3.547 | 4 | 0.092 | 1.70 | 1.84 |
| Tl2–I6 | 3.578 | 4 | 0.095 | 1.68 | 1.90 |
| Tl1–I4 | 3.613 | 4 | 0.090 | 1.70 | 1.91 |
| Tl1–I4 | 3.625 | 4 | 0.088 | 1.70 | 1.92 |
| Tl2–I2 | 3.660 | 4 | 0.084 | 1.72 | 1.94 |
| Tl2–I3 | 3.670 | 4 | 0.082 | 1.72 | 1.95 |
| Tl3–I2 | 3.708 | 4 | 0.078 | 1.74 | 1.97 |
| Tl3–I3 | 3.737 | 4 | 0.073 | 1.76 | 1.98 |
| Tl1–I1 | 3.739 | 4 | 0.074 | 1.76 | 1.98 |
| Tl1–I6 | 3.752 | 4 | 0.070 | 1.76 | 1.99 |
| Tl1–I1 | 3.766 | 4 | 0.072 | 1.77 | 2.00 |
| Tl1–Tl1 | 3.705 | 2 | 0.057 | 1.85 | 1.85 |
| Tl2–Tl3 | 3.864 | 2 | 0.043 | 1.93 | 1.93 |
| Rb1–I4 | 3.831 | 4 | 0.045 | 1.72 | 2.11 |
| Rb2–I4 | 3.897 | 4 | 0.040 | 1.75 | 2.14 |
| Rb2–I3 | 3.917 | 4 | 0.038 | 1.76 | 2.15 |
| Rb1–I2 | 3.919 | 4 | 0.039 | 1.76 | 2.16 |
| Rb2–I5 | 3.999 | 2 | 0.035 | 1.80 | 2.20 |
| Rb1–I5 | 4.176 | 2 | 0.025 | 1.88 | 2.30 |

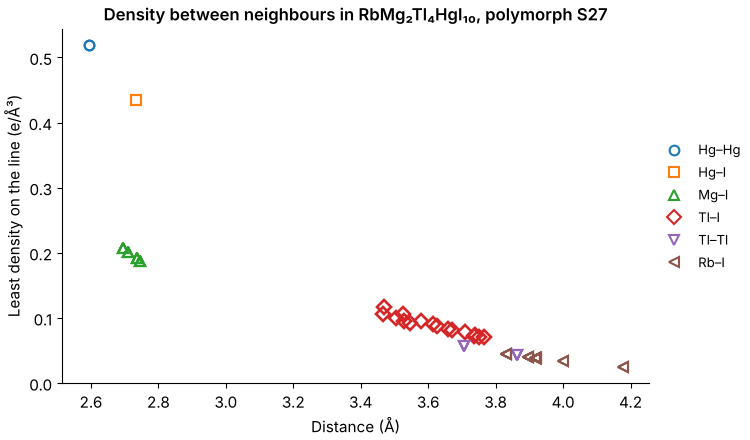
The least electron density on the straight line between each pair of neighbours, against their distance.

This is the density in e/Å³ along the densest contact of each pair of elements, against the share of the way from the first atom to the second.

| Share | Hg–Hg, 2.59 Å | Hg–I, 2.73 Å | Mg–I, 2.70 Å | Tl–I, 3.47 Å | Tl–Tl, 3.70 Å | Rb–I, 3.83 Å |
| --- | --- | --- | --- | --- | --- | --- |
| 0.15 | 27.4 | 23.2 | 7.25 | 12 | 9.7 | 3.2 |
| 0.20 | 11.8 | 10 | 2.12 | 4.13 | 3.09 | 1.6 |
| 0.25 | 5.32 | 4.29 | 0.667 | 1.48 | 1.09 | 0.739 |
| 0.30 | 2.43 | 1.88 | 0.285 | 0.608 | 0.452 | 0.311 |
| 0.35 | 1.25 | 0.94 | 0.209 | 0.289 | 0.212 | 0.13 |
| 0.40 | 0.767 | 0.577 | 0.227 | 0.163 | 0.111 | 0.0624 |
| 0.45 | 0.572 | 0.451 | 0.282 | 0.12 | 0.0686 | 0.045 |
| 0.50 | 0.519 | 0.44 | 0.365 | 0.122 | 0.0567 | 0.0542 |
| 0.55 | 0.572 | 0.497 | 0.481 | 0.162 | 0.0686 | 0.0859 |
| 0.60 | 0.767 | 0.62 | 0.645 | 0.245 | 0.111 | 0.149 |
| 0.65 | 1.25 | 0.835 | 0.893 | 0.388 | 0.212 | 0.264 |
| 0.70 | 2.43 | 1.28 | 1.38 | 0.627 | 0.452 | 0.461 |
| 0.75 | 5.32 | 2.69 | 2.9 | 1.07 | 1.09 | 0.805 |
| 0.80 | 11.8 | 8.01 | 8.57 | 2.53 | 3.09 | 1.67 |
| 0.85 | 27.4 | 24.3 | 25.3 | 10.1 | 9.7 | 6.31 |

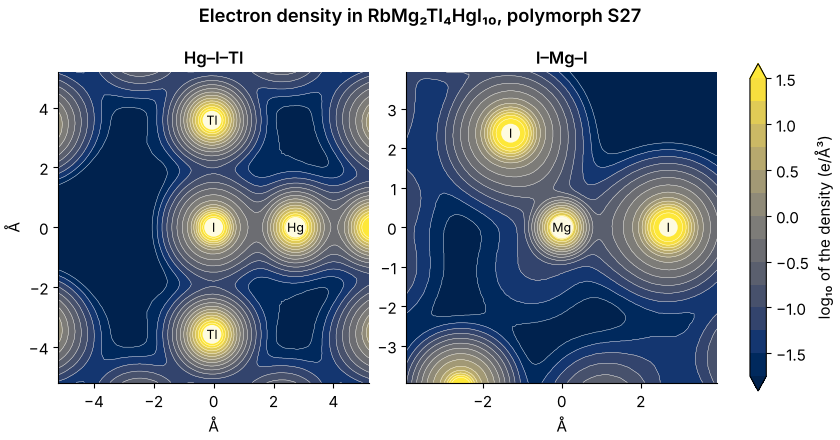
The density of all electrons in planes through Hg–I–Tl and I–Mg–I, with contours a quarter of a decade apart. Atoms within 0.35 Å of a plane are labelled.

The electron localisation function, ELF, is near 1 where electrons pair, 0.5 in a uniform gas, and near 0 between closed shells. It was found from the smooth valence orbitals on a grid of 64×64×80 points, so it is only qualitative near a nucleus, and means nothing inside the cores. These are its values along the same lines.

| Share | Hg–Hg | Hg–I | Mg–I | Tl–I | Tl–Tl | Rb–I |
| --- | --- | --- | --- | --- | --- | --- |
| 0.25 | 0.52 | 0.51 | 0.45 | 0.33 | 0.39 | 0.86 |
| 0.30 | 0.42 | 0.39 | 0.66 | 0.39 | 0.41 | 0.73 |
| 0.35 | 0.34 | 0.28 | 0.77 | 0.30 | 0.35 | 0.34 |
| 0.40 | 0.30 | 0.23 | 0.83 | 0.18 | 0.24 | 0.06 |
| 0.45 | 0.33 | 0.30 | 0.86 | 0.12 | 0.09 | 0.03 |
| 0.50 | 0.36 | 0.49 | 0.87 | 0.21 | 0.05 | 0.11 |
| 0.55 | 0.33 | 0.68 | 0.88 | 0.49 | 0.09 | 0.50 |
| 0.60 | 0.30 | 0.79 | 0.88 | 0.74 | 0.24 | 0.78 |
| 0.65 | 0.34 | 0.82 | 0.87 | 0.84 | 0.35 | 0.86 |
| 0.70 | 0.42 | 0.81 | 0.84 | 0.87 | 0.41 | 0.89 |
| 0.75 | 0.52 | 0.77 | 0.80 | 0.87 | 0.39 | 0.90 |

| Pair | Mean ELF where the density is least |
| --- | --- |
| Hg–Hg | 0.36 |
| Hg–I | 0.41 |
| Mg–I | 0.78 |
| Tl–I | 0.09 |
| Tl–Tl | 0.04 |
| Rb–I | 0.02 |

Only the outer shell of Mg counts in this ELF, which raises it beside that element even where a bond is ionic. A high value there doesn't show covalent bonding.

Its maxima above 0.6 that lie over 0.45 Å from every nucleus mark bonding pairs, lone pairs, or the closed outer shell of an anion or a cation. One this close to a heavy atom can lie inside its core. In a void with almost no density the function is unreliable. Those over 0.5 Å beyond the nearest atom's covalent radius aren't listed. This is the highest beside each site.

| Nearest site | ELF | Fractional position | Distance (Å) | Next nearest | Its distance (Å) |
| --- | --- | --- | --- | --- | --- |
| I6 | 0.91 | 0.719 0.203 0.062 | 0.99 | Tl1 | 2.80 |
| I1 | 0.90 | 0.719 0.891 0.038 | 1.02 | Mg | 3.11 |
| I2 | 0.90 | 0.125 0.953 0.800 | 1.01 | Mg | 3.07 |
| I4 | 0.90 | 0.219 0.391 0.550 | 0.98 | Rb2 | 2.99 |
| I3 | 0.90 | 0.531 0.375 0.700 | 0.98 | Rb2 | 3.01 |
| I5 | 0.90 | 0.812 0.203 0.500 | 0.99 | Rb1 | 3.20 |
| Rb1 | 0.90 | 0.047 0.953 0.500 | 0.77 | I5 | 3.41 |
| Rb2 | 0.90 | 0.453 0.547 0.500 | 0.77 | I5 | 3.23 |

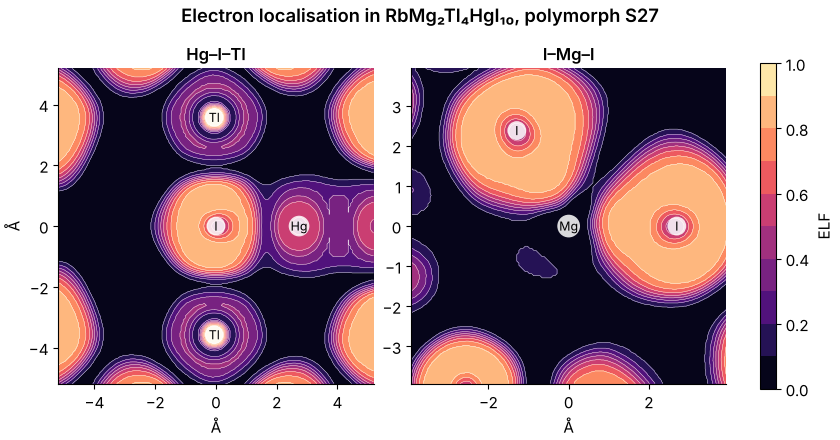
The electron localisation function of the valence electrons in planes through Hg–I–Tl and I–Mg–I. Atoms within 0.35 Å of a plane are labelled, and values inside their cores mean nothing. Any specks or ragged edges where the density is low are numerical noise.

VASP averages an electron's electrostatic energy in the smooth density over a small sphere round each nucleus. Between atoms of one element, a lower energy tends to bind the core electrons more tightly. It isn't a core level, which also feels exchange and correlation, and the true shape of the atom's own shells inside its sphere. So calculated core levels can split by more or less. These are VASP's values in eV, with the atoms in order of atomic number.

```
 average (electrostatic) potential at core
       1 -43.1039       2 -43.1039       3 -43.1039       4 -43.1039       5 -58.9382
       6 -58.9735       7 -98.1637       8 -98.1746       9 -98.3210      10 -98.3524
      11 -97.5949      12 -98.4725      13 -97.5949      14 -98.4725      15 -98.3210
      16 -98.1746      17 -98.3210      18 -98.1746      19 -98.1746      20 -98.3524
      21 -98.1637      22 -98.3210      23 -98.1637      24 -98.3524      25 -98.1637
      26 -98.3524      27 -98.5404      28 -98.5404      29 -56.6340      30 -56.6340
      31 -56.6340      32 -56.6340      33 -56.6670      34 -56.5625      35 -56.6670
      36 -56.5625
```

| Site | Energy at the core (eV) | Below the element's mean (eV) | Madelung potential of the Bader charges (V) | Of the nominal charges (V) |
| --- | --- | --- | --- | --- |
| Rb1 | -58.938 | -0.02 | -5.27 | -7.03 |
| Rb2 | -58.974 | +0.02 | -5.28 | -6.74 |
| Mg | -43.104 | 0.00 | -10.81 | -13.80 |
| Tl1 | -56.634 | +0.01 | -4.68 | -7.27 |
| Tl2 | -56.667 | +0.04 | -4.67 | -7.30 |
| Tl3 | -56.562 | -0.06 | -4.79 | -7.45 |
| Hg | -98.540 | 0.00 | -2.30 | -4.82 |
| I1 | -98.164 | -0.05 | +5.74 | +8.23 |
| I2 | -98.175 | -0.03 | +5.91 | +7.53 |
| I3 | -98.321 | +0.11 | +6.15 | +8.88 |
| I4 | -98.352 | +0.14 | +6.35 | +8.17 |
| I5 | -97.595 | -0.61 | +3.48 | +5.41 |
| I6 | -98.472 | +0.26 | +1.59 | +5.83 |

The Madelung potentials are Ewald sums over point charges at the other nuclei. A higher one binds electrons more tightly, but it leaves out the atom's own charge and the shapes of its neighbours, so it need not follow small shifts. Their energy, E = ½ Σ qV, is -2.49 eV per atom with the Bader charges and -4.81 with the nominal ones.

## Thermal expansion and heat capacity of polymorph S27

The phonons here are calculated in the learned interatomic potential that was used for the structure search.

A harmonic crystal doesn't expand. A real one does because its frequencies change with strain, so that straining it can lower the phonons' free energy at the cost of some elastic energy. Two routes are taken. The first expands to first order about the static structure, which gives every direction. The second finds the least of the free energy over several volumes, which also gives the bulk modulus against temperature, but it keeps the static shape of the cell at each volume. Neither includes the change of frequency that the phonons' own amplitudes bring.

### Polymorph S27

The structure (C222, 36 atoms) was taken from DFT and relaxed again in the learned potential, since phonons need a structure at rest in the forces that are used. Its volume went from 39.424 to 38.246 Å³ per atom, a change of −3.0%, and the furthest that an atom moved within the cell was 0.051 Å. The conventional cell is then a = 12.980, b = 16.325 and c = 12.995 Å, with α = 90.0°, β = 90.0° and γ = 90.0°.

The force constants come from moving each of the 36 atoms of the primitive cell by ±0.02 Å along three axes, in a supercell of 144 atoms whose shortest repeat is 18.4 Å. On a mesh of 8×8×6 wave vectors, which avoids Γ, the frequencies reach 9.25 THz and average 2.28 THz. As interpolated, the lowest is imaginary, at 0.08i THz, and the 0.06% of the modes that are imaginary or under 0.1 THz are left out of every sum.

The softest interpolated modes were calculated again in supercells that hold their wave vectors, which are given in the conventional cell's reciprocal axes.

| q | Atoms in the supercell | Lowest mode as interpolated (THz) | Calculated directly (THz) |
| --- | --- | --- | --- |
| (0, 0, −1/3) | 108 | 0.13i | 0.26 |

The mesh's modes are spread as follows, per atom of the crystal. Each mode is divided among the elements by their shares of its kinetic energy.

| Frequency (THz) | All | Mg | Rb | I | Hg | Tl |
| --- | --- | --- | --- | --- | --- | --- |
| 0.00 to 0.31 | 0.0148 | 0.0003 | 0.0004 | 0.0069 | 0.0012 | 0.0060 |
| 0.31 to 0.62 | 0.1539 | 0.0014 | 0.0092 | 0.0562 | 0.0108 | 0.0762 |
| 0.62 to 0.92 | 0.3597 | 0.0041 | 0.0094 | 0.1224 | 0.0471 | 0.1766 |
| 0.92 to 1.23 | 0.5198 | 0.0045 | 0.0183 | 0.2610 | 0.0455 | 0.1906 |
| 1.23 to 1.54 | 0.4780 | 0.0053 | 0.0362 | 0.2935 | 0.0179 | 0.1251 |
| 1.54 to 1.85 | 0.2963 | 0.0061 | 0.0313 | 0.2162 | 0.0043 | 0.0384 |
| 1.85 to 2.16 | 0.3717 | 0.0092 | 0.0486 | 0.2831 | 0.0020 | 0.0287 |
| 2.16 to 2.47 | 0.2717 | 0.0081 | 0.0128 | 0.2276 | 0.0008 | 0.0224 |
| 2.47 to 2.77 | 0.0058 | 0.0002 | 0.0001 | 0.0048 | 0.0000 | 0.0007 |
| 2.77 to 3.08 | 0.0278 | 0.0000 | 0.0000 | 0.0233 | 0.0044 | 0.0000 |
| 3.39 to 3.70 | 0.1111 | 0.0001 | 0.0001 | 0.1098 | 0.0001 | 0.0010 |
| 4.31 to 4.62 | 0.0278 | 0.0000 | 0.0000 | 0.0184 | 0.0093 | 0.0001 |
| 5.86 to 6.16 | 0.0278 | 0.0001 | 0.0000 | 0.0045 | 0.0232 | 0.0000 |
| 6.78 to 7.09 | 0.0229 | 0.0200 | 0.0000 | 0.0029 | 0.0000 | 0.0000 |
| 7.09 to 7.40 | 0.1450 | 0.1262 | 0.0001 | 0.0183 | 0.0001 | 0.0002 |
| 7.40 to 7.70 | 0.0544 | 0.0472 | 0.0000 | 0.0070 | 0.0000 | 0.0001 |
| 8.63 to 8.94 | 0.0964 | 0.0871 | 0.0000 | 0.0091 | 0.0000 | 0.0001 |
| 8.94 to 9.25 | 0.0148 | 0.0133 | 0.0000 | 0.0014 | 0.0000 | 0.0000 |

#### Heat capacity and entropy

With x = hν/kT, a mode adds k·x²eˣ/(eˣ − 1)² to the heat capacity, k[x/(eˣ − 1) − ln(1 − e⁻ˣ)] to the entropy, and hν/2 + kT ln(1 − e⁻ˣ) to the free energy. These are averaged over the mesh, and given per atom. The mean square frequency is 9.75 THz², which corresponds to a Debye temperature of (h/k)·√(5⟨ν²⟩/3) = 193 K.

| T (K) | Free energy (meV) | Energy (meV) | Entropy (k) | Cv (k) | Cv (J/(g K)) |
| --- | --- | --- | --- | --- | --- |
| 0 | 14.14 | 14.14 | 0.0000 | 0.0000 | 0.0000 |
| 30 | 13.01 | 16.10 | 1.1937 | 1.6589 | 0.1025 |
| 40 | 11.75 | 17.68 | 1.7183 | 1.9772 | 0.1222 |
| 50 | 10.07 | 19.47 | 2.1828 | 2.1792 | 0.1347 |
| 75 | 4.30 | 24.51 | 3.1277 | 2.4679 | 0.1525 |
| 100 | −3.26 | 30.02 | 3.8616 | 2.6287 | 0.1625 |
| 125 | −12.24 | 35.80 | 4.4598 | 2.7298 | 0.1687 |
| 150 | −22.41 | 41.75 | 4.9638 | 2.7966 | 0.1729 |
| 200 | −45.63 | 53.99 | 5.7803 | 2.8746 | 0.1777 |
| 250 | −71.98 | 66.47 | 6.4266 | 2.9156 | 0.1802 |
| 300 | −100.85 | 79.09 | 6.9605 | 2.9394 | 0.1817 |
| 350 | −131.84 | 91.79 | 7.4148 | 2.9544 | 0.1826 |
| 400 | −164.66 | 104.54 | 7.8100 | 2.9643 | 0.1832 |
| 450 | −199.08 | 117.33 | 8.1596 | 2.9713 | 0.1837 |
| 500 | −234.92 | 130.15 | 8.4729 | 2.9763 | 0.1840 |
| 600 | −310.35 | 155.82 | 9.0162 | 2.9829 | 0.1844 |
| 700 | −390.08 | 181.55 | 9.4763 | 2.9869 | 0.1846 |
| 800 | −473.50 | 207.30 | 9.8754 | 2.9896 | 0.1848 |
| 900 | −560.14 | 233.07 | 10.2276 | 2.9914 | 0.1849 |
| 1000 | −649.66 | 258.85 | 10.5428 | 2.9927 | 0.1850 |

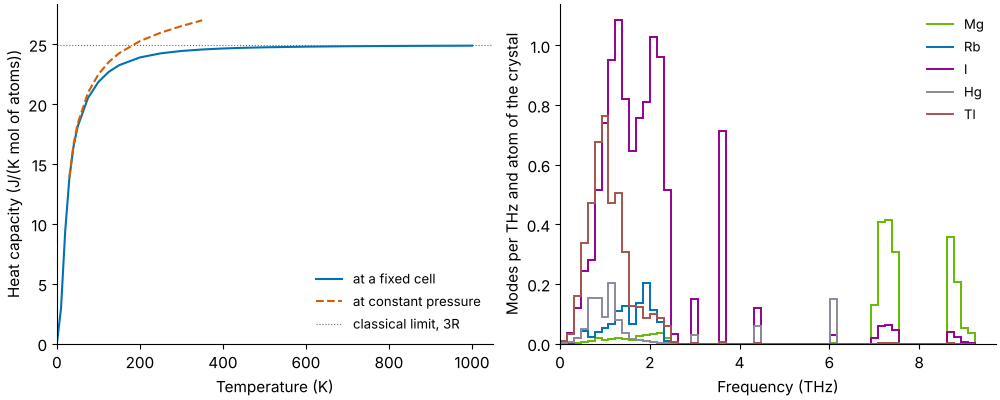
The lattice's heat capacity in S27 (left), and the density of the phonons from which it comes, divided among the elements by their shares of each mode's kinetic energy (right). The curve at constant pressure ends before the strain from warming passes 1.7% in the mean or 3% in one direction.

#### Stiffness

The cell was strained by ±0.6% in each of the six Voigt directions, with shears as engineering strains, and its atoms were relaxed each time. x, y and z are the Cartesian axes in which the conventional cell's unit vectors are a = (1.000, 0.000, 0.000), b = (0.000, 1.000, 0.000), c = (0.000, 0.000, 1.000). Stresses are in GPa, and positive in tension.

| Strain | xx | yy | zz | yz | xz | xy | Energy (meV/atom) | Largest shift (Å) |
| --- | --- | --- | --- | --- | --- | --- | --- | --- |
| +xx | 0.120 | 0.084 | 0.039 | 0.000 | 0.000 | 0.000 | 0.089 | 0.012 |
| −xx | −0.128 | −0.088 | −0.041 | 0.000 | 0.000 | 0.000 | 0.093 | 0.012 |
| +yy | 0.084 | 0.176 | 0.081 | 0.000 | 0.000 | 0.000 | 0.129 | 0.021 |
| −yy | −0.088 | −0.180 | −0.086 | 0.000 | 0.000 | 0.000 | 0.131 | 0.021 |
| +zz | 0.039 | 0.081 | 0.120 | 0.000 | 0.000 | 0.000 | 0.089 | 0.015 |
| −zz | −0.041 | −0.086 | −0.129 | 0.000 | 0.000 | 0.000 | 0.094 | 0.015 |
| +yz | 0.000 | −0.001 | −0.001 | 0.069 | 0.000 | 0.000 | 0.051 | 0.010 |
| −yz | 0.000 | −0.001 | −0.001 | −0.069 | 0.000 | 0.000 | 0.051 | 0.010 |
| +xz | 0.000 | −0.001 | 0.000 | 0.000 | 0.040 | 0.000 | 0.031 | 0.007 |
| −xz | 0.000 | −0.001 | 0.000 | 0.000 | −0.040 | 0.000 | 0.031 | 0.007 |
| +xy | −0.001 | −0.001 | 0.000 | 0.000 | 0.000 | 0.069 | 0.051 | 0.010 |
| −xy | −0.001 | −0.001 | 0.000 | 0.000 | 0.000 | −0.069 | 0.051 | 0.010 |

Each column of the stiffness is the difference between two such stresses over 0.012. So C₁₁ = (0.120 − (−0.128))/0.012 = 20.7 GPa. Making the matrix symmetric and giving it the relaxed structure's symmetry changes no entry by more than 0.1 GPa.

| C (GPa) | xx | yy | zz | yz | xz | xy |
| --- | --- | --- | --- | --- | --- | --- |
| xx | 20.7 | 14.3 | 6.6 | 0.0 | 0.0 | 0.0 |
| yy | 14.3 | 29.6 | 13.9 | 0.0 | 0.0 | 0.0 |
| zz | 6.6 | 13.9 | 20.8 | 0.0 | 0.0 | 0.0 |
| yz | 0.0 | 0.0 | 0.0 | 11.5 | 0.0 | 0.0 |
| xz | 0.0 | 0.0 | 0.0 | 0.0 | 6.7 | 0.0 |
| xy | 0.0 | 0.0 | 0.0 | 0.0 | 0.0 | 11.5 |

Its least eigenvalue is 6.7 GPa, so it resists every strain. Its inverse is the compliance S, and one over the sum of S's upper left nine entries is the static bulk modulus under even pressure, 13.7 GPa.

#### Grüneisen parameters

The force constants were calculated again in each of the twelve strained cells. A mode with eigenvector e and angular frequency ω then has γᵢ = −⟨e|∂D/∂εᵢ|e⟩/(2ω²) = −∂ln ω/∂εᵢ, where D is the dynamical matrix, and its volume parameter is the mean of γ along x, y and z. The optical modes at Γ are these. Each tensor is given the relaxed structure's symmetry, since a supercell can have less. Modes within 0.005 THz share their mean. No separate long-range electric term is added to the phonons, so the splitting of longitudinal from transverse optical modes is missing at Γ and rough near it.

| Mode | THz | Mostly | γ xx | γ yy | γ zz | γ volume |
| --- | --- | --- | --- | --- | --- | --- |
| 4 | 0.42 | Tl 94% | 20.76 | 4.25 | 1.39 | 8.80 |
| 5 | 0.47 | Tl 88% | 2.15 | 4.51 | 8.29 | 4.98 |
| 6 | 0.57 | I 60% | 3.58 | 0.35 | 0.95 | 1.63 |
| 7 | 0.62 | I 47% | 2.94 | 5.05 | 2.60 | 3.53 |
| 8 | 0.66 | Hg 49% | 1.62 | 0.90 | 2.79 | 1.77 |
| 9 | 0.67 | Tl 88% | 5.68 | 0.88 | 3.91 | 3.49 |
| 10 | 0.75 | Tl 45% | 2.62 | −0.12 | 1.91 | 1.47 |
| 11 | 0.75 | Tl 51% | 2.62 | −0.12 | 1.91 | 1.47 |
| 12 | 0.76 | Tl 54% | 2.62 | −0.12 | 1.91 | 1.47 |
| 13 | 0.77 | Tl 63% | 0.80 | 1.89 | 2.18 | 1.62 |
| 14 | 0.78 | Tl 56% | 2.04 | 1.07 | 1.72 | 1.61 |
| 15 | 0.79 | Tl 78% | 1.53 | 1.09 | 2.61 | 1.74 |
| 16 | 0.81 | Tl 53% | 1.36 | 0.75 | 2.28 | 1.46 |
| 17 | 0.83 | I 43% | 1.52 | 3.47 | 2.88 | 2.62 |
| 18 | 0.85 | I 38% | 1.54 | 3.45 | 2.04 | 2.35 |
| 19 | 0.87 | Tl 55% | 2.04 | 2.37 | 2.70 | 2.37 |
| 20 | 0.89 | I 51% | 2.22 | 4.06 | 1.76 | 2.68 |
| 21 | 0.95 | I 50% | 2.44 | 1.80 | 2.36 | 2.20 |
| 22 | 0.96 | Tl 77% | 1.52 | 3.98 | 1.58 | 2.36 |
| 23 | 0.98 | Tl 61% | 1.85 | 2.64 | 1.02 | 1.83 |
| 24 | 0.99 | I 67% | 1.35 | 3.02 | 2.07 | 2.15 |
| 25 | 0.99 | I 46% | 1.35 | 3.02 | 2.07 | 2.15 |
| 26 | 1.02 | I 56% | 3.48 | 3.02 | 1.60 | 2.70 |
| 27 | 1.04 | I 52% | 1.91 | 3.39 | 2.82 | 2.71 |
| 28 | 1.04 | I 53% | 1.91 | 3.39 | 2.82 | 2.71 |
| 29 | 1.08 | I 50% | 0.93 | 2.28 | 1.71 | 1.64 |
| 30 | 1.12 | I 58% | 1.95 | 3.55 | 2.37 | 2.63 |
| 31 | 1.12 | I 41% | 1.95 | 3.55 | 2.37 | 2.63 |
| 32 | 1.14 | I 46% | 1.73 | 2.55 | 1.74 | 2.01 |
| 33 | 1.15 | Hg 40% | 1.76 | 2.78 | 1.25 | 1.93 |
| 34 | 1.16 | I 74% | 2.68 | 3.02 | 2.19 | 2.63 |
| 35 | 1.19 | I 74% | 1.83 | 2.64 | 2.71 | 2.40 |
| 36 | 1.23 | I 55% | 2.47 | 1.81 | 2.13 | 2.14 |
| 37 | 1.23 | Tl 40% | 1.02 | 2.41 | 3.32 | 2.25 |
| 38 | 1.24 | I 52% | 2.12 | 1.33 | 2.72 | 2.06 |
| 39 | 1.24 | Tl 59% | 2.12 | 1.33 | 2.72 | 2.06 |
| 40 | 1.25 | Tl 64% | 1.55 | 1.58 | 2.85 | 1.99 |
| 41 | 1.26 | I 82% | 3.46 | 2.60 | 1.53 | 2.53 |
| 42 | 1.28 | I 66% | 2.18 | 3.58 | 3.77 | 3.18 |
| 43 | 1.29 | I 60% | 3.50 | 3.09 | 2.13 | 2.90 |
| 44 | 1.32 | I 70% | 3.60 | 2.62 | 1.64 | 2.62 |
| 45 | 1.33 | I 78% | 1.74 | 1.99 | 3.71 | 2.48 |
| 46 | 1.36 | I 64% | 2.28 | 2.03 | 2.74 | 2.35 |
| 47 | 1.39 | I 68% | 1.59 | 1.79 | 1.90 | 1.76 |
| 48 | 1.41 | I 81% | 2.06 | 4.00 | 3.60 | 3.22 |
| 49 | 1.41 | Tl 90% | 2.34 | 2.17 | 2.33 | 2.28 |
| 50 | 1.44 | I 71% | 2.77 | 3.23 | 2.22 | 2.74 |
| 51 | 1.46 | I 77% | 2.25 | 3.61 | 2.39 | 2.75 |
| 52 | 1.49 | I 82% | 2.70 | 3.30 | 2.47 | 2.82 |
| 53 | 1.50 | I 58% | 1.40 | 2.03 | 2.28 | 1.90 |
| 54 | 1.51 | I 85% | 2.23 | 3.33 | 2.10 | 2.55 |
| 55 | 1.54 | I 61% | 1.89 | 2.90 | 2.61 | 2.47 |
| 56 | 1.55 | I 68% | 2.55 | 1.62 | 1.61 | 1.93 |
| 57 | 1.58 | I 54% | 2.44 | 2.96 | 1.61 | 2.34 |
| 58 | 1.59 | I 87% | 2.33 | 1.95 | 2.42 | 2.23 |
| 59 | 1.59 | I 68% | 2.33 | 1.95 | 2.42 | 2.23 |
| 60 | 1.64 | I 54% | 1.33 | 2.59 | 3.26 | 2.39 |
| 61 | 1.69 | Rb 55% | 5.65 | 2.09 | 1.55 | 3.10 |
| 62 | 1.72 | I 79% | 1.19 | 1.37 | 2.43 | 1.66 |
| 63 | 1.73 | I 75% | 2.39 | 1.30 | 1.40 | 1.70 |
| 64 | 1.78 | I 97% | 1.89 | 2.31 | 2.13 | 2.11 |
| 65 | 1.79 | I 52% | 2.39 | 1.44 | 4.58 | 2.80 |
| 66 | 1.84 | I 75% | 1.71 | 1.24 | 1.40 | 1.45 |
| 67 | 1.88 | I 67% | 1.95 | 1.63 | 1.33 | 1.64 |
| 68 | 1.90 | I 78% | 3.41 | 2.22 | 2.11 | 2.58 |
| 69 | 1.93 | I 87% | 0.53 | 1.29 | 1.83 | 1.22 |
| 70 | 1.96 | I 81% | 1.93 | 2.17 | 3.43 | 2.51 |
| 71 | 1.96 | Rb 58% | 1.93 | 2.17 | 3.43 | 2.51 |
| 72 | 1.99 | I 91% | 1.83 | 1.91 | 2.76 | 2.17 |
| 73 | 1.99 | I 77% | 1.83 | 1.91 | 2.76 | 2.17 |
| 74 | 2.00 | I 81% | 1.65 | 1.33 | −0.04 | 0.98 |
| 75 | 2.02 | I 72% | 1.45 | 1.57 | 3.43 | 2.15 |
| 76 | 2.06 | I 90% | 3.33 | 1.02 | 1.33 | 1.90 |
| 77 | 2.10 | I 88% | 1.82 | 1.45 | 0.87 | 1.38 |
| 78 | 2.11 | I 92% | 2.02 | 1.55 | 0.67 | 1.41 |
| 79 | 2.13 | I 65% | 0.98 | 1.43 | 1.61 | 1.34 |
| 80 | 2.13 | I 63% | 3.26 | 1.50 | 1.39 | 2.05 |
| 81 | 2.17 | I 88% | 1.27 | 0.75 | 2.17 | 1.40 |
| 82 | 2.23 | I 86% | 1.06 | 2.07 | 1.76 | 1.63 |
| 83 | 2.25 | I 95% | 2.90 | 0.56 | 1.09 | 1.52 |
| 84 | 2.26 | I 86% | 1.38 | 0.89 | 1.05 | 1.11 |
| 85 | 2.31 | I 93% | 2.28 | 0.69 | 1.47 | 1.48 |
| 86 | 2.33 | I 78% | 0.62 | 1.05 | 0.62 | 0.76 |
| 87 | 2.33 | I 89% | 0.88 | 0.57 | 2.09 | 1.18 |
| 88 | 2.38 | I 85% | 0.65 | 1.15 | 0.81 | 0.87 |
| 89 | 2.54 | I 80% | 0.61 | 0.63 | 1.75 | 1.00 |
| 90 | 3.08 | I 84% | 0.34 | 1.02 | 0.24 | 0.53 |
| 91 | 3.61 | I 100% | 0.47 | 1.04 | 0.47 | 0.66 |
| 92 | 3.62 | I 99% | 0.39 | 1.09 | 0.43 | 0.64 |
| 93 | 3.63 | I 99% | 0.43 | 1.07 | 0.46 | 0.65 |
| 94 | 3.67 | I 98% | 0.44 | 1.14 | 0.50 | 0.69 |
| 95 | 4.38 | I 66% | −0.02 | 1.07 | −0.11 | 0.31 |
| 96 | 6.04 | Hg 84% | 0.04 | 0.69 | −0.05 | 0.23 |
| 97 | 7.04 | Mg 87% | 0.60 | 1.34 | −0.25 | 0.56 |
| 98 | 7.07 | Mg 87% | 0.56 | 1.37 | −0.25 | 0.56 |
| 99 | 7.15 | Mg 87% | 0.04 | 1.31 | 0.09 | 0.48 |
| 100 | 7.27 | Mg 88% | 0.17 | 1.22 | −0.07 | 0.44 |
| 101 | 7.29 | Mg 86% | 0.29 | 1.45 | 0.67 | 0.80 |
| 102 | 7.30 | Mg 87% | 0.29 | 1.45 | 0.67 | 0.80 |
| 103 | 7.40 | Mg 87% | 0.15 | 1.37 | 0.80 | 0.77 |
| 104 | 7.44 | Mg 87% | 0.46 | 1.38 | 0.68 | 0.84 |
| 105 | 8.70 | Mg 90% | 0.34 | 0.84 | 0.28 | 0.49 |
| 106 | 8.73 | Mg 91% | 0.39 | 0.76 | 0.30 | 0.48 |
| 107 | 8.76 | Mg 91% | 0.35 | 0.70 | 0.36 | 0.47 |
| 108 | 8.81 | Mg 90% | 0.24 | 0.76 | 0.37 | 0.45 |

Over the whole mesh, with the branches numbered by frequency at each wave vector:

| Branch | Range (THz) | Mean γ | Its standard deviation | Heat capacity at 300 K (k) | Mostly |
| --- | --- | --- | --- | --- | --- |
| 1 | 0.08i to 0.48 | 5.07 | 3.47 | 0.937 | I 47% |
| 2 | 0.10 to 0.54 | 4.42 | 2.06 | 1.000 | Tl 48% |
| 3 | 0.16 to 0.56 | 4.50 | 1.60 | 1.000 | Tl 54% |
| 4 | 0.38 to 0.58 | 3.85 | 1.36 | 0.999 | Tl 56% |
| 5 | 0.41 to 0.61 | 3.44 | 1.03 | 0.999 | Tl 53% |
| 6 | 0.49 to 0.65 | 2.89 | 0.69 | 0.999 | Tl 47% |
| 7 | 0.59 to 0.68 | 2.73 | 0.37 | 0.999 | Tl 51% |
| 8 | 0.59 to 0.71 | 2.57 | 0.32 | 0.999 | Tl 49% |
| 9 | 0.63 to 0.74 | 2.47 | 0.33 | 0.999 | Tl 49% |
| 10 | 0.67 to 0.76 | 2.31 | 0.32 | 0.999 | Tl 51% |
| 11 | 0.69 to 0.78 | 2.20 | 0.33 | 0.999 | Tl 51% |
| 12 | 0.73 to 0.82 | 2.00 | 0.24 | 0.999 | Tl 51% |
| 13 | 0.77 to 0.84 | 1.94 | 0.19 | 0.999 | Tl 49% |
| 14 | 0.78 to 0.85 | 1.95 | 0.19 | 0.999 | Tl 48% |
| 15 | 0.80 to 0.86 | 1.89 | 0.19 | 0.998 | Tl 47% |
| 16 | 0.81 to 0.89 | 1.91 | 0.20 | 0.998 | Tl 49% |
| 17 | 0.83 to 0.90 | 1.90 | 0.20 | 0.998 | Tl 46% |
| 18 | 0.85 to 0.92 | 2.00 | 0.20 | 0.998 | Tl 47% |
| 19 | 0.87 to 0.94 | 2.05 | 0.20 | 0.998 | Tl 51% |
| 20 | 0.90 to 0.95 | 2.11 | 0.21 | 0.998 | Tl 53% |
| 21 | 0.91 to 0.96 | 2.11 | 0.24 | 0.998 | Tl 52% |
| 22 | 0.94 to 0.99 | 2.13 | 0.20 | 0.998 | Tl 49% |
| 23 | 0.97 to 1.00 | 2.26 | 0.20 | 0.998 | Tl 50% |
| 24 | 0.98 to 1.01 | 2.27 | 0.23 | 0.998 | Tl 48% |
| 25 | 0.99 to 1.04 | 2.34 | 0.16 | 0.998 | I 48% |
| 26 | 1.01 to 1.05 | 2.33 | 0.19 | 0.998 | I 48% |
| 27 | 1.03 to 1.07 | 2.33 | 0.18 | 0.998 | I 50% |
| 28 | 1.04 to 1.08 | 2.29 | 0.23 | 0.998 | I 51% |
| 29 | 1.05 to 1.10 | 2.32 | 0.22 | 0.998 | I 57% |
| 30 | 1.08 to 1.12 | 2.31 | 0.28 | 0.997 | I 55% |
| 31 | 1.10 to 1.13 | 2.24 | 0.21 | 0.997 | I 56% |
| 32 | 1.11 to 1.16 | 2.32 | 0.26 | 0.997 | I 57% |
| 33 | 1.13 to 1.18 | 2.21 | 0.36 | 0.997 | I 52% |
| 34 | 1.15 to 1.19 | 2.21 | 0.30 | 0.997 | I 51% |
| 35 | 1.16 to 1.21 | 2.26 | 0.27 | 0.997 | I 55% |
| 36 | 1.18 to 1.22 | 2.26 | 0.26 | 0.997 | I 58% |
| 37 | 1.20 to 1.23 | 2.32 | 0.26 | 0.997 | I 57% |
| 38 | 1.21 to 1.26 | 2.43 | 0.24 | 0.997 | I 59% |
| 39 | 1.22 to 1.27 | 2.36 | 0.18 | 0.997 | I 58% |
| 40 | 1.24 to 1.28 | 2.41 | 0.21 | 0.997 | I 60% |
| 41 | 1.25 to 1.30 | 2.44 | 0.16 | 0.997 | I 63% |
| 42 | 1.26 to 1.31 | 2.51 | 0.16 | 0.996 | I 63% |
| 43 | 1.28 to 1.33 | 2.45 | 0.18 | 0.996 | I 59% |
| 44 | 1.29 to 1.35 | 2.44 | 0.17 | 0.996 | I 62% |
| 45 | 1.31 to 1.37 | 2.33 | 0.24 | 0.996 | I 60% |
| 46 | 1.32 to 1.38 | 2.26 | 0.24 | 0.996 | I 59% |
| 47 | 1.34 to 1.40 | 2.28 | 0.24 | 0.996 | I 59% |
| 48 | 1.36 to 1.40 | 2.34 | 0.21 | 0.996 | I 61% |
| 49 | 1.37 to 1.42 | 2.34 | 0.23 | 0.996 | I 62% |
| 50 | 1.39 to 1.44 | 2.33 | 0.26 | 0.996 | I 63% |
| 51 | 1.40 to 1.48 | 2.29 | 0.31 | 0.996 | I 64% |
| 52 | 1.42 to 1.49 | 2.25 | 0.31 | 0.995 | I 65% |
| 53 | 1.46 to 1.51 | 2.12 | 0.38 | 0.995 | I 61% |
| 54 | 1.48 to 1.53 | 2.15 | 0.35 | 0.995 | I 62% |
| 55 | 1.50 to 1.55 | 2.51 | 0.32 | 0.995 | I 65% |
| 56 | 1.54 to 1.59 | 2.39 | 0.17 | 0.995 | I 70% |
| 57 | 1.55 to 1.64 | 2.32 | 0.13 | 0.995 | I 75% |
| 58 | 1.59 to 1.69 | 2.35 | 0.15 | 0.994 | I 77% |
| 59 | 1.59 to 1.71 | 2.38 | 0.13 | 0.994 | I 77% |
| 60 | 1.63 to 1.72 | 2.30 | 0.12 | 0.994 | I 75% |
| 61 | 1.68 to 1.75 | 2.19 | 0.30 | 0.994 | I 73% |
| 62 | 1.71 to 1.78 | 2.12 | 0.24 | 0.994 | I 71% |
| 63 | 1.72 to 1.79 | 2.00 | 0.21 | 0.993 | I 73% |
| 64 | 1.76 to 1.81 | 2.31 | 0.21 | 0.993 | I 69% |
| 65 | 1.80 to 1.85 | 2.24 | 0.29 | 0.993 | I 70% |
| 66 | 1.81 to 1.87 | 2.15 | 0.25 | 0.993 | I 74% |
| 67 | 1.84 to 1.89 | 2.11 | 0.27 | 0.993 | I 75% |
| 68 | 1.87 to 1.92 | 1.94 | 0.28 | 0.992 | I 78% |
| 69 | 1.90 to 1.94 | 1.96 | 0.22 | 0.992 | I 73% |
| 70 | 1.91 to 1.97 | 2.12 | 0.24 | 0.992 | I 65% |
| 71 | 1.94 to 2.01 | 2.16 | 0.22 | 0.992 | I 63% |
| 72 | 1.95 to 2.04 | 1.97 | 0.24 | 0.992 | I 76% |
| 73 | 1.99 to 2.06 | 1.78 | 0.22 | 0.991 | I 79% |
| 74 | 2.01 to 2.07 | 1.75 | 0.18 | 0.991 | I 81% |
| 75 | 2.02 to 2.09 | 1.69 | 0.21 | 0.991 | I 82% |
| 76 | 2.03 to 2.11 | 1.60 | 0.11 | 0.991 | I 82% |
| 77 | 2.06 to 2.14 | 1.64 | 0.13 | 0.991 | I 83% |
| 78 | 2.10 to 2.15 | 1.61 | 0.13 | 0.990 | I 79% |
| 79 | 2.12 to 2.17 | 1.57 | 0.18 | 0.990 | I 78% |
| 80 | 2.13 to 2.19 | 1.52 | 0.19 | 0.990 | I 78% |
| 81 | 2.15 to 2.21 | 1.44 | 0.20 | 0.990 | I 82% |
| 82 | 2.17 to 2.23 | 1.43 | 0.22 | 0.990 | I 83% |
| 83 | 2.20 to 2.26 | 1.36 | 0.24 | 0.989 | I 81% |
| 84 | 2.22 to 2.29 | 1.22 | 0.17 | 0.989 | I 86% |
| 85 | 2.26 to 2.31 | 1.27 | 0.24 | 0.989 | I 86% |
| 86 | 2.29 to 2.33 | 1.21 | 0.16 | 0.989 | I 85% |
| 87 | 2.32 to 2.39 | 1.20 | 0.12 | 0.988 | I 86% |
| 88 | 2.36 to 2.43 | 1.08 | 0.09 | 0.988 | I 86% |
| 89 | 2.40 to 2.52 | 1.00 | 0.09 | 0.987 | I 83% |
| 90 | 3.06 to 3.08 | 0.49 | 0.02 | 0.980 | I 84% |
| 91 | 3.61 to 3.64 | 0.66 | 0.01 | 0.972 | I 99% |
| 92 | 3.62 to 3.67 | 0.67 | 0.01 | 0.972 | I 99% |
| 93 | 3.63 to 3.68 | 0.67 | 0.01 | 0.972 | I 99% |
| 94 | 3.64 to 3.68 | 0.67 | 0.01 | 0.972 | I 99% |
| 95 | 4.38 to 4.41 | 0.31 | 0.00 | 0.960 | I 66% |
| 96 | 6.04 to 6.04 | 0.23 | 0.00 | 0.926 | Hg 84% |
| 97 | 7.03 to 7.11 | 0.55 | 0.02 | 0.900 | Mg 87% |
| 98 | 7.06 to 7.17 | 0.53 | 0.02 | 0.899 | Mg 87% |
| 99 | 7.15 to 7.23 | 0.54 | 0.02 | 0.897 | Mg 87% |
| 100 | 7.18 to 7.27 | 0.56 | 0.09 | 0.895 | Mg 87% |
| 101 | 7.24 to 7.36 | 0.76 | 0.07 | 0.894 | Mg 87% |
| 102 | 7.29 to 7.38 | 0.77 | 0.03 | 0.893 | Mg 87% |
| 103 | 7.38 to 7.47 | 0.78 | 0.02 | 0.890 | Mg 87% |
| 104 | 7.41 to 7.54 | 0.79 | 0.03 | 0.889 | Mg 87% |
| 105 | 8.66 to 8.74 | 0.48 | 0.00 | 0.853 | Mg 90% |
| 106 | 8.72 to 8.79 | 0.47 | 0.00 | 0.852 | Mg 90% |
| 107 | 8.75 to 8.89 | 0.46 | 0.01 | 0.850 | Mg 90% |
| 108 | 8.78 to 9.25 | 0.43 | 0.02 | 0.845 | Mg 90% |

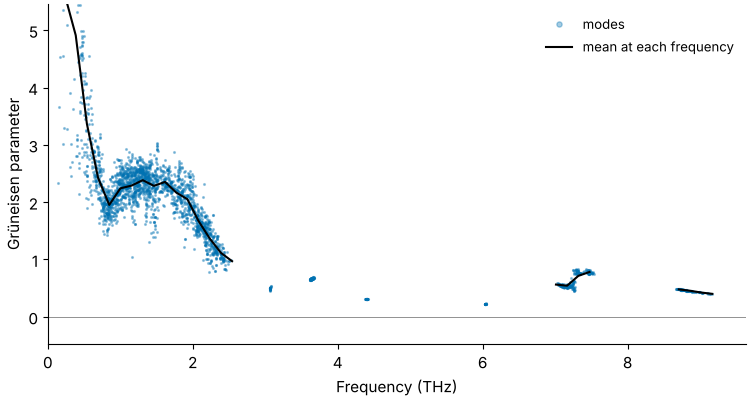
The volume Grüneisen parameters of 2,500 modes of S27 picked at random from the mesh, of which 19 lie outside the plot. A positive one softens as the crystal swells. Modes with a negative one hold 0.0% of the heat capacity at 300 K.

#### Expansion to first order

Warming at a fixed cell builds up a thermal pressure, positive in compression, whose slope with temperature is Σ c·γᵢ/V over the modes, where c is a mode's heat capacity. Letting the cell yield turns that into α = S·Σ c·γ/V. At 300 K, Cv = 2.9394 k per atom and V = 38.246 Å³ per atom, so Cv/V = 1.0611 MPa/K.

| Direction | γ, weighted by heat capacity | Thermal pressure's slope (MPa/K) | α (10⁻⁶/K) |
| --- | --- | --- | --- |
| xx | 1.929 | 2.047 | 74.66 |
| yy | 1.998 | 2.120 | 1.69 |
| zz | 1.896 | 2.012 | 71.89 |
| yz | 0.000 | 0.000 | 0.00 |
| xz | 0.000 | 0.000 | 0.00 |
| xy | 0.000 | 0.000 | 0.00 |

The first three add up to a volume coefficient of 148.2×10⁻⁶/K, and the shears are engineering strains. The tensor's principal values are 1.7, 71.9, 74.7×10⁻⁶/K. Zero-point motion alone swells the static cell by 0.51% in volume. The heat capacity at constant pressure adds T·V·α·C·α, which is 0.2502 k per atom at 300 K.

| T (K) | γ = αBV/Cv | α along a (10⁻⁶/K) | along b | along c | α volume | Volume over the static one (%) | Cp (J/(K mol of atoms)) |
| --- | --- | --- | --- | --- | --- | --- | --- |
| 30 | 2.317 | 54.18 | −3.49 | 50.78 | 101.48 | 0.660 | 13.890 |
| 40 | 2.249 | 62.31 | −4.10 | 59.16 | 117.37 | 0.770 | 16.613 |
| 50 | 2.200 | 66.88 | −4.20 | 63.87 | 126.54 | 0.893 | 18.371 |
| 75 | 2.109 | 71.76 | −3.28 | 68.89 | 137.37 | 1.225 | 20.965 |
| 100 | 2.045 | 73.36 | −2.00 | 70.54 | 141.90 | 1.575 | 22.490 |
| 125 | 2.002 | 74.00 | −0.93 | 71.19 | 144.25 | 1.933 | 23.517 |
| 150 | 1.973 | 74.29 | −0.15 | 71.50 | 145.64 | 2.295 | 24.255 |
| 200 | 1.939 | 74.53 | 0.83 | 71.75 | 147.11 | 3.027 | 25.266 |
| 250 | 1.921 | 74.61 | 1.37 | 71.84 | 147.83 | 3.765 | 25.965 |
| 300 | 1.910 | 74.66 | 1.69 | 71.89 | 148.24 | 4.505 | 26.520 |
| 350 | 1.904 | 74.68 | 1.90 | 71.91 | 148.49 | 5.247 | 27.000 |

Under 30 K the mesh is too coarse for the few modes that count. By 400 K the strain from warming has passed 1.7% in the mean or 3% in one direction, and a theory of first order gives no value.

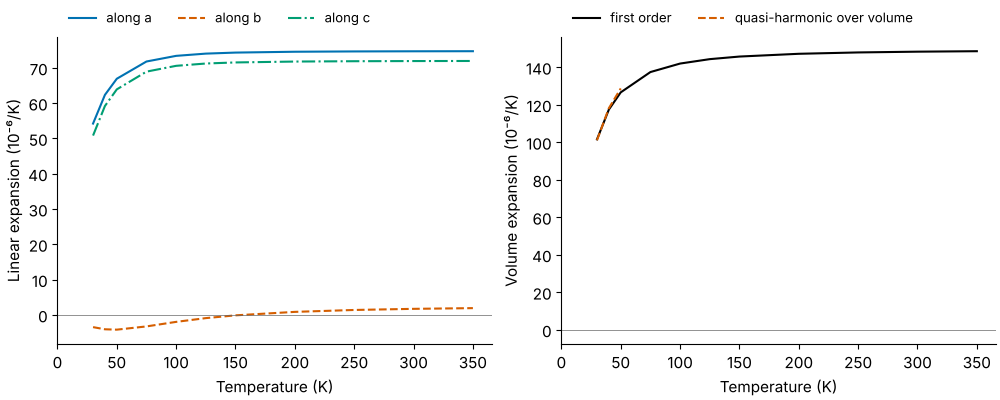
The coefficients of thermal expansion of S27, along the conventional cell's axes to first order (left) and of its volume (right). The first-order curves end before the strain from warming passes 1.7% in the mean or 3% in one direction. The quasi-harmonic curve ends where its least free energy leaves the volumes in the fit, or at 1,000 K.

#### The quasi-harmonic approximation over volume

At each of these volumes the cell's shape and the atoms were relaxed in the static potential, and the phonons were calculated again. Energies are in meV per atom, the static one being measured from the static minimum.

| Change (%) | Volume (Å³/atom) | Static energy | Static pressure (GPa) | Lowest mode (THz) | Mean (THz) | Phonons' free energy at 0 K | 300 K | 600 K | 900 K | In the fit |
| --- | --- | --- | --- | --- | --- | --- | --- | --- | --- | --- |
| −3.5 | 36.907 | 2.20 | 0.550 | 0.07 | 2.376 | 14.74 | −96.10 | −300.95 | −546.10 | yes |
| −2.0 | 37.481 | 0.69 | 0.296 | 0.02 | 2.334 | 14.48 | −98.16 | −305.04 | −552.22 | yes |
| −1.0 | 37.864 | 0.17 | 0.142 | 0.05i | 2.307 | 14.31 | −99.49 | −307.66 | −556.12 | yes |
| 0.0 | 38.246 | 0.00 | 0.000 | 0.08i | 2.280 | 14.14 | −100.87 | −310.39 | −560.21 | yes |
| 1.0 | 38.629 | 0.16 | −0.131 | 0.11i | 2.253 | 13.98 | −102.25 | −313.10 | −564.24 | yes |
| 2.0 | 39.011 | 0.62 | −0.252 | 0.14i | 2.226 | 13.81 | −103.70 | −315.94 | −568.46 | no |
| 3.5 | 39.585 | 1.82 | −0.416 | 0.21i | 2.190 | 13.59 | −105.71 | −319.85 | −574.23 | no |
| 5.0 | 40.158 | 3.57 | −0.561 | 0.30i | 2.155 | 13.37 | −106.97 | −321.99 | −577.11 | no |
| 7.0 | 40.923 | 6.56 | −0.707 | 0.22i | 2.123 | 13.17 | −109.61 | −327.60 | −585.83 | no |
| 9.5 | 41.879 | 11.30 | −0.878 | 0.19i | 2.096 | 13.00 | −111.15 | −330.73 | −590.57 | no |

Modes that are imaginary or under 0.1 THz are left out of the sums, and take their entropy with them. So the fit uses the longest run of volumes round the static one in which a real lowest mode keeps a third of its frequency, the share that is left out changes by under 0.05%, the cell relaxed, and the results lie on smooth curves.

The static energy is fitted by a third-order Birch–Murnaghan curve, which gives the calculated pressures within 0.01 GPa, and the phonons' free energy by a parabola, which misses it at 300 K by at most 0.021 meV per atom. Their sum F is least at the equilibrium volume. There B = V·∂²F/∂V², α = (∂s/∂V)/B with s the entropy, and Cp = Cv + T·V·B·α².

| T (K) | Volume (Å³/atom) | B (GPa) | α volume (10⁻⁶/K) | The same to first order | Cp (J/(K mol of atoms)) |
| --- | --- | --- | --- | --- | --- |
| 0 | 38.4427 | 13.4 | 0.0 | 0.0 | 0.000 |
| 50 | 38.5881 | 12.8 | 128.6 | 126.5 | 18.457 |

By 75 K the least free energy has left the volumes in the fit, and no value is given.

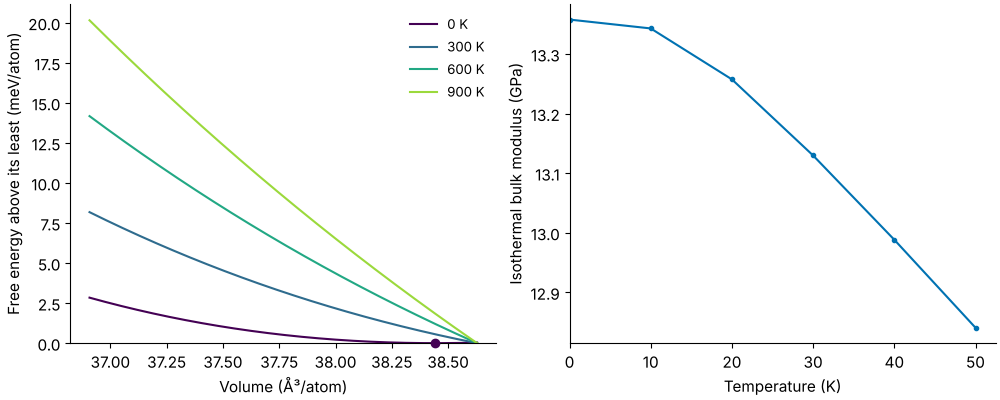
The fitted quasi-harmonic free energy of S27 against volume, each curve measured from its own lowest value, with a dot on each minimum that lies inside the range (left). The bulk modulus is the curvature at the minimum (right).

#### Error bars

The first-order calculation was repeated with a supercell of 108 atoms, a mesh of 6×6×4 and strains of ±1.0%. Its lowest mode is 0.02i THz. At 300 K the two runs give the following.

| Run | α along a (10⁻⁶/K) | along b | along c | α volume | γ = αBV/Cv | Static B (GPa) | Cp (J/(K mol of atoms)) | Entropy (J/(K mol of atoms)) |
| --- | --- | --- | --- | --- | --- | --- | --- | --- |
| Main | 74.66 | 1.69 | 71.89 | 148.24 | 1.91 | 13.68 | 26.52 | 57.87 |
| Repeated | 68.57 | 5.99 | 71.91 | 146.47 | 1.89 | 13.70 | 26.48 | 57.88 |

The potential was tested against r²SCAN+rVV10 in a cell of 36 atoms of S27, at rest and with every atom moved at random by about 0.06 Å along each axis, one way and then the opposite way. The part of the forces that changes sign is harmonic, and the part that keeps its sign is anharmonic.

| Part | DFT's rms force (eV/Å) | The potential's over DFT's, by least squares | Rms miss |
| --- | --- | --- | --- |
| Harmonic | 0.3669 | 0.97 | 4% |
| Anharmonic | 0.0632 | 1.00 | 3% |

Scaling each set of constants to match DFT gives a further row. The expansion goes as the cubic constants over the square of the harmonic ones, γ as their plain ratio, B as the harmonic ones, and the entropy as −1.5R times their logarithm.

| Value | Source | Arithmetic | Change |
| --- | --- | --- | --- |
| Volume expansion, first order (10⁻⁶/K) | supercell, mesh and strain | 146.47 − 148.24 | −1.77 |
| Volume expansion, first order (10⁻⁶/K) | the potential against DFT | 148.24 × (0.97²/1.00 − 1) | −8.76 |
| Grüneisen parameter, αBV/Cv | supercell, mesh and strain | 1.89 − 1.91 | −0.02 |
| Grüneisen parameter, αBV/Cv | the potential against DFT | 1.91 × (0.97/1.00 − 1) | −0.06 |
| Cp (J/(K mol of atoms)) | supercell, mesh and strain | 26.48 − 26.52 | −0.04 |
| Cp (J/(K mol of atoms)) | the expansion's bar | 2 × 8.94/148.24 × 2.08, which is Cp − Cv | 0.25 |
| Vibrational entropy (J/(K mol of atoms)) | supercell, mesh and strain | 57.88 − 57.87 | 0.01 |
| Vibrational entropy (J/(K mol of atoms)) | the potential against DFT | 1.5R × ln 0.97 | −0.38 |
| Static bulk modulus (GPa) | supercell, mesh and strain | 13.70 − 13.68 | 0.02 |
| Static bulk modulus (GPa) | the potential against DFT | 13.68 × (1/0.97 − 1) | 0.42 |

A value's bar is the root of the sum of the squares of its changes, and at least one in the last place that is printed.

### The polymorph's values

| At 300 K | Value | Error bar | The bar covers |
| --- | --- | --- | --- |
| Volume expansion, first order (10⁻⁶/K) | 148.2 | ±8.9 | supercell, mesh and strain; the potential against DFT |
| Grüneisen parameter, αBV/Cv | 1.91 | ±0.06 | supercell, mesh and strain; the potential against DFT |
| Cp (J/(K mol of atoms)) | 26.52 | ±0.25 | supercell, mesh and strain; the expansion's bar |
| Vibrational entropy (J/(K mol of atoms)) | 57.87 | ±0.38 | supercell, mesh and strain; the potential against DFT |
| Static bulk modulus (GPa) | 13.7 | ±0.4 | supercell, mesh and strain; the potential against DFT |
| Cp (J/(g K)) | 0.197 | ±0.002 | supercell, mesh and strain; the expansion's bar |
| Debye temperature of the hot limit, from the mean square frequency (K) | 193 | not calculated | nothing |

The linear expansion of S27 at 300 K, to first order and in 10⁻⁶/K, is:

| Run | Along a | Along b | Along c | Least principal value | Middle | Greatest |
| --- | --- | --- | --- | --- | --- | --- |
| Main | 74.7 | 1.7 | 71.9 | 1.7 | 71.9 | 74.7 |
| Repeated with other settings | 68.6 | 6.0 | 71.9 | 6.0 | 68.6 | 71.9 |

As a test, six supercells were drawn from the harmonic phonons' own distribution of displacements, with zero-point motion. This is the rms force that the harmonic constants miss in them, as a share of the whole, at the first of 100, 300 and 600 K where it passes 40%. A large share need not shift an element's mean frequency much.

| T (K) | All atoms of S27 | Mg | Rb | I | Hg | Tl |
| --- | --- | --- | --- | --- | --- | --- |
| 300 | 50% | 34% | 75% | 51% | 39% | 58% |

No bar covers anharmonicity beyond the quasi-harmonic level or the functional's error. The test against DFT enters only as overall ratios of the forces in a fixed cell, and strains nothing, so the potential's error can be far over these bars, most of all in the bulk modulus. For S27 the route over volume gave too little to compare with, so the expansion's bar lacks the two theories' difference, which may be its largest part. With the force constants interpolated between the supercell's own wave vectors, S27 has imaginary modes down to 0.13i THz, which are left out of any sum that meets them. At q = (0, 0, −1/3) in the conventional cell's reciprocal axes, interpolation gives 0.13i THz, and a supercell that holds that wave vector gives 0.26 THz. So that mode is an artefact of the interpolation. In S27 50% of the rms force at 300 K isn't harmonic, so its values at that temperature and above are rough. No separate long-range electric term is added to the phonons, so the splitting of longitudinal from transverse optical modes is missing at Γ and rough near it. Values above room temperature assume that the phase survives.

## Thermal conductivity of the lattice of polymorph S27

The phonons here are calculated in the learned interatomic potential that was used for the structure search.

Phonons carry heat in two ways. Each mode travels as a particle until it is scattered, which gives κ = Σ c·v·v·τ/V from its heat capacity c, group velocity v and lifetime τ. Where branches lie closer together than their widths, heat also passes between them like a wave. That second part, the coherence, comes from the terms of the Green–Kubo formula that join two different branches at one wave vector, each weighted by a Lorentzian of their difference in frequency with the sum of their widths. It is negligible in simple crystals, but its share grows with temperature, and it can dominate in large or soft cells. Both need the modes' widths, and so the cubic part of the energy.

### Polymorph S27

The structure (36 atoms in the primitive cell) is at rest in the potential, and its harmonic constants come from a supercell of 144 atoms.

#### How anharmonic it is

Six supercells were drawn at each temperature from the harmonic phonons' own distribution of displacements, with zero-point motion and without modes under 0.3 THz. The measure is the rms of the force that the harmonic constants miss, over the rms of the whole force. Perturbation theory is taken here to be rough where that passes 0.4.

| T (K) | All atoms | Mg | Rb | I | Hg | Tl |
| --- | --- | --- | --- | --- | --- | --- |
| 100 | 0.255 | 0.210 | 0.398 | 0.252 | 0.255 | 0.354 |
| 300 | 0.505 | 0.342 | 0.746 | 0.509 | 0.394 | 0.584 |
| 600 | 0.696 | 0.475 | 0.861 | 0.687 | 0.417 | 0.767 |

#### Third-order force constants

Each atom of the primitive cell was moved by ±0.03 Å along each axis, together with each atom within 6.60 Å of it, in a supercell of 108 atoms. That took 34,344 supercells. From the force F on a third atom, Φ = −[F(+,+) − F(+,−) − F(−,+) + F(−,−)]/(4h²), where h is the step. The constants were kept for the 12,534 ordered sets of three atoms, the first in the primitive cell, that all lie within that range of one another. They should not depend on the order of the three, and averaging over the orders changed them by 1.82%. They should also sum to zero over any one atom, since moving the whole crystal costs nothing. The cut-off breaks that rule slightly, and restoring it changed them by 1.94%.

#### Widths

A mode decays into two others, or merges with one, at a rate given by the golden rule, and its width is that rate over 2π. The sum runs over a mesh of 128 wave vectors, of which 39 are distinct, with tetrahedra for the conservation of energy. Natural isotopes add a width that doesn't depend on temperature. Widths here are full widths in THz, and a lifetime is τ = 1/(2π × width). These are the optical modes at Γ. The rule fails for a mode that is wider than its frequency, and overstates the isotopes' width in a flat branch. No separate long-range electric term is added to the phonons, so the splitting of longitudinal from transverse optical modes is missing at Γ and rough near it.

| Mode | THz | Width at 100 K | 300 K | 600 K | From isotopes | Lifetime at 300 K (ps) |
| --- | --- | --- | --- | --- | --- | --- |
| 4 | 0.42 | 0.0666 | 0.2038 | 0.4084 | 0.0000 | 0.781 |
| 5 | 0.47 | 0.0547 | 0.1670 | 0.3346 | 0.0000 | 0.953 |
| 6 | 0.57 | 0.0444 | 0.1357 | 0.2718 | 0.0000 | 1.17 |
| 7 | 0.62 | 0.0415 | 0.1273 | 0.2552 | 0.0000 | 1.25 |
| 8 | 0.66 | 0.0281 | 0.0861 | 0.1726 | 0.0000 | 1.85 |
| 9 | 0.67 | 0.0612 | 0.1874 | 0.3756 | 0.0000 | 0.849 |
| 10 | 0.75 | 0.0453 | 0.1389 | 0.2784 | 0.0000 | 1.15 |
| 11 | 0.75 | 0.0419 | 0.1283 | 0.2572 | 0.0000 | 1.24 |
| 12 | 0.76 | 0.0386 | 0.1188 | 0.2381 | 0.0000 | 1.34 |
| 13 | 0.77 | 0.0311 | 0.0952 | 0.1908 | 0.0000 | 1.67 |
| 14 | 0.78 | 0.0265 | 0.0812 | 0.1626 | 0.0000 | 1.96 |
| 15 | 0.79 | 0.0418 | 0.1278 | 0.2561 | 0.0000 | 1.25 |
| 16 | 0.81 | 0.0236 | 0.0728 | 0.1459 | 0.0000 | 2.19 |
| 17 | 0.83 | 0.0581 | 0.1779 | 0.3565 | 0.0001 | 0.894 |
| 18 | 0.85 | 0.0515 | 0.1572 | 0.3149 | 0.0000 | 1.01 |
| 19 | 0.87 | 0.0317 | 0.0973 | 0.1951 | 0.0000 | 1.63 |
| 20 | 0.89 | 0.0771 | 0.2360 | 0.4728 | 0.0000 | 0.674 |
| 21 | 0.95 | 0.0519 | 0.1597 | 0.3201 | 0.0000 | 0.997 |
| 22 | 0.96 | 0.0467 | 0.1429 | 0.2863 | 0.0000 | 1.11 |
| 23 | 0.98 | 0.0326 | 0.1003 | 0.2011 | 0.0001 | 1.59 |
| 24 | 0.99 | 0.0773 | 0.2345 | 0.4696 | 0.0000 | 0.679 |
| 25 | 0.99 | 0.0381 | 0.1169 | 0.2344 | 0.0000 | 1.36 |
| 26 | 1.02 | 0.0592 | 0.1809 | 0.3625 | 0.0000 | 0.880 |
| 27 | 1.04 | 0.0628 | 0.1920 | 0.3846 | 0.0000 | 0.829 |
| 28 | 1.04 | 0.0581 | 0.1780 | 0.3566 | 0.0000 | 0.894 |
| 29 | 1.08 | 0.0442 | 0.1348 | 0.2701 | 0.0000 | 1.18 |
| 30 | 1.12 | 0.0751 | 0.2284 | 0.4574 | 0.0000 | 0.697 |
| 31 | 1.12 | 0.0430 | 0.1317 | 0.2639 | 0.0001 | 1.21 |
| 32 | 1.14 | 0.0418 | 0.1274 | 0.2551 | 0.0000 | 1.25 |
| 33 | 1.15 | 0.0465 | 0.1421 | 0.2848 | 0.0001 | 1.12 |
| 34 | 1.16 | 0.0609 | 0.1852 | 0.3708 | 0.0000 | 0.859 |
| 35 | 1.19 | 0.0607 | 0.1840 | 0.3684 | 0.0000 | 0.865 |
| 36 | 1.23 | 0.0392 | 0.1200 | 0.2407 | 0.0000 | 1.33 |
| 37 | 1.23 | 0.0494 | 0.1512 | 0.3032 | 0.0001 | 1.05 |
| 38 | 1.24 | 0.0600 | 0.1824 | 0.3652 | 0.0001 | 0.872 |
| 39 | 1.24 | 0.0590 | 0.1799 | 0.3605 | 0.0000 | 0.884 |
| 40 | 1.25 | 0.0478 | 0.1461 | 0.2929 | 0.0000 | 1.09 |
| 41 | 1.26 | 0.0384 | 0.1184 | 0.2378 | 0.0000 | 1.34 |
| 42 | 1.28 | 0.0717 | 0.2176 | 0.4357 | 0.0000 | 0.731 |
| 43 | 1.29 | 0.0495 | 0.1511 | 0.3027 | 0.0000 | 1.05 |
| 44 | 1.32 | 0.0828 | 0.2502 | 0.5007 | 0.0001 | 0.636 |
| 45 | 1.33 | 0.0557 | 0.1717 | 0.3447 | 0.0000 | 0.927 |
| 46 | 1.36 | 0.0611 | 0.1867 | 0.3744 | 0.0000 | 0.852 |
| 47 | 1.39 | 0.0370 | 0.1137 | 0.2281 | 0.0001 | 1.40 |
| 48 | 1.41 | 0.0663 | 0.1999 | 0.4001 | 0.0000 | 0.796 |
| 49 | 1.41 | 0.1285 | 0.3875 | 0.7755 | 0.0001 | 0.411 |
| 50 | 1.44 | 0.0635 | 0.1923 | 0.3851 | 0.0000 | 0.827 |
| 51 | 1.46 | 0.0737 | 0.2243 | 0.4495 | 0.0000 | 0.709 |
| 52 | 1.49 | 0.0787 | 0.2372 | 0.4747 | 0.0000 | 0.671 |
| 53 | 1.50 | 0.0953 | 0.2884 | 0.5776 | 0.0001 | 0.552 |
| 54 | 1.51 | 0.0843 | 0.2549 | 0.5103 | 0.0000 | 0.624 |
| 55 | 1.54 | 0.0820 | 0.2465 | 0.4932 | 0.0000 | 0.646 |
| 56 | 1.55 | 0.1079 | 0.3298 | 0.6616 | 0.0000 | 0.483 |
| 57 | 1.58 | 0.0682 | 0.2048 | 0.4097 | 0.0000 | 0.777 |
| 58 | 1.59 | 0.0591 | 0.1783 | 0.3568 | 0.0000 | 0.893 |
| 59 | 1.59 | 0.0862 | 0.2608 | 0.5221 | 0.0000 | 0.610 |
| 60 | 1.64 | 0.1004 | 0.3009 | 0.6018 | 0.0001 | 0.529 |
| 61 | 1.69 | 0.1558 | 0.4686 | 0.9375 | 0.0002 | 0.339 |
| 62 | 1.72 | 0.1199 | 0.3599 | 0.7199 | 0.0000 | 0.442 |
| 63 | 1.73 | 0.1241 | 0.3711 | 0.7419 | 0.0001 | 0.429 |
| 64 | 1.78 | 0.0687 | 0.2051 | 0.4100 | 0.0000 | 0.776 |
| 65 | 1.79 | 0.0909 | 0.2713 | 0.5425 | 0.0003 | 0.586 |
| 66 | 1.84 | 0.1301 | 0.3895 | 0.7788 | 0.0001 | 0.409 |
| 67 | 1.88 | 0.1073 | 0.3188 | 0.6371 | 0.0002 | 0.499 |
| 68 | 1.90 | 0.1389 | 0.4141 | 0.8278 | 0.0001 | 0.384 |
| 69 | 1.93 | 0.0776 | 0.2324 | 0.4648 | 0.0001 | 0.685 |
| 70 | 1.96 | 0.1366 | 0.4048 | 0.8086 | 0.0001 | 0.393 |
| 71 | 1.96 | 0.0994 | 0.2946 | 0.5886 | 0.0038 | 0.533 |
| 72 | 1.99 | 0.1093 | 0.3256 | 0.6509 | 0.0000 | 0.489 |
| 73 | 1.99 | 0.0984 | 0.2913 | 0.5818 | 0.0000 | 0.546 |
| 74 | 2.00 | 0.0522 | 0.1556 | 0.3111 | 0.0000 | 1.02 |
| 75 | 2.02 | 0.1026 | 0.3049 | 0.6092 | 0.0001 | 0.522 |
| 76 | 2.06 | 0.0841 | 0.2493 | 0.4980 | 0.0001 | 0.638 |
| 77 | 2.10 | 0.0863 | 0.2551 | 0.5094 | 0.0000 | 0.624 |
| 78 | 2.11 | 0.0831 | 0.2454 | 0.4902 | 0.0000 | 0.648 |
| 79 | 2.13 | 0.0752 | 0.2223 | 0.4440 | 0.0016 | 0.711 |
| 80 | 2.13 | 0.1039 | 0.3074 | 0.6140 | 0.0007 | 0.517 |
| 81 | 2.17 | 0.1024 | 0.3023 | 0.6037 | 0.0001 | 0.526 |
| 82 | 2.23 | 0.1031 | 0.3043 | 0.6076 | 0.0000 | 0.523 |
| 83 | 2.25 | 0.1546 | 0.4563 | 0.9112 | 0.0000 | 0.349 |
| 84 | 2.26 | 0.0906 | 0.2670 | 0.5332 | 0.0001 | 0.596 |
| 85 | 2.31 | 0.1075 | 0.3174 | 0.6339 | 0.0000 | 0.501 |
| 86 | 2.33 | 0.0505 | 0.1488 | 0.2971 | 0.0000 | 1.07 |
| 87 | 2.33 | 0.1253 | 0.3700 | 0.7389 | 0.0000 | 0.430 |
| 88 | 2.38 | 0.0663 | 0.1951 | 0.3895 | 0.0000 | 0.816 |
| 89 | 2.54 | 0.1580 | 0.4650 | 0.9283 | 0.0000 | 0.342 |
| 90 | 3.08 | 0.0450 | 0.1329 | 0.2655 | 0.0000 | 1.20 |
| 91 | 3.61 | 0.0360 | 0.1027 | 0.2044 | 0.0000 | 1.55 |
| 92 | 3.62 | 0.0319 | 0.0909 | 0.1810 | 0.0000 | 1.75 |
| 93 | 3.63 | 0.0340 | 0.0971 | 0.1932 | 0.0000 | 1.64 |
| 94 | 3.67 | 0.0461 | 0.1315 | 0.2616 | 0.0000 | 1.21 |
| 95 | 4.38 | 0.0357 | 0.1016 | 0.2022 | 0.0000 | 1.57 |
| 96 | 6.04 | 0.0036 | 0.0101 | 0.0200 | 0.0000 | 15.8 |
| 97 | 7.04 | 0.0325 | 0.1110 | 0.2253 | 0.0471 | 1.01 |
| 98 | 7.07 | 0.0229 | 0.0779 | 0.1582 | 0.2007 | 0.571 |
| 99 | 7.15 | 0.0201 | 0.0708 | 0.1442 | 0.0629 | 1.19 |
| 100 | 7.27 | 0.0355 | 0.1237 | 0.2518 | 0.1714 | 0.539 |
| 101 | 7.29 | 0.0507 | 0.1785 | 0.3634 | 0.1791 | 0.445 |
| 102 | 7.30 | 0.0640 | 0.2247 | 0.4575 | 0.2135 | 0.363 |
| 103 | 7.40 | 0.0680 | 0.2376 | 0.4834 | 0.0561 | 0.542 |
| 104 | 7.44 | 0.0701 | 0.2403 | 0.4881 | 0.3209 | 0.284 |
| 105 | 8.70 | 0.2265 | 0.5978 | 1.1779 | 0.5359 | 0.140 |
| 106 | 8.73 | 0.1221 | 0.3200 | 0.6300 | 0.2178 | 0.296 |
| 107 | 8.76 | 0.1569 | 0.4098 | 0.8066 | 0.3530 | 0.209 |
| 108 | 8.81 | 0.1427 | 0.3715 | 0.7309 | 0.2982 | 0.238 |

Over the whole mesh at 300 K, with the branches numbered by frequency and the means weighted by heat capacity:

| Branch | Mean THz | Heat capacity (kJ/(m³ K)) | Mean speed (km/s) | Mean width (THz) | Particle conductivity (mW/(m K)) |
| --- | --- | --- | --- | --- | --- |
| 1 | 0.34 | 9.6 | 0.802 | 0.0897 | 9.6 |
| 2 | 0.39 | 9.9 | 0.707 | 0.0948 | 9.8 |
| 3 | 0.46 | 9.9 | 0.564 | 0.1296 | 5.8 |
| 4 | 0.50 | 10.0 | 0.415 | 0.1306 | 1.1 |
| 5 | 0.53 | 10.0 | 0.408 | 0.1295 | 1.5 |
| 6 | 0.58 | 10.0 | 0.388 | 0.1156 | 1.4 |
| 7 | 0.64 | 10.0 | 0.222 | 0.1242 | 0.5 |
| 8 | 0.67 | 10.0 | 0.186 | 0.1153 | 0.3 |
| 9 | 0.70 | 10.0 | 0.224 | 0.1212 | 0.5 |
| 10 | 0.72 | 10.0 | 0.159 | 0.1275 | 0.2 |
| 11 | 0.75 | 10.0 | 0.179 | 0.1208 | 0.2 |
| 12 | 0.78 | 10.0 | 0.205 | 0.1173 | 0.3 |
| 13 | 0.80 | 10.0 | 0.150 | 0.1206 | 0.1 |
| 14 | 0.82 | 10.0 | 0.170 | 0.1214 | 0.2 |
| 15 | 0.84 | 10.0 | 0.143 | 0.1310 | 0.1 |
| 16 | 0.86 | 10.0 | 0.160 | 0.1296 | 0.1 |
| 17 | 0.88 | 10.0 | 0.144 | 0.1365 | 0.1 |
| 18 | 0.89 | 10.0 | 0.136 | 0.1467 | 0.1 |
| 19 | 0.91 | 10.0 | 0.170 | 0.1485 | 0.2 |
| 20 | 0.93 | 10.0 | 0.136 | 0.1455 | 0.1 |
| 21 | 0.95 | 10.0 | 0.138 | 0.1506 | 0.1 |
| 22 | 0.96 | 10.0 | 0.114 | 0.1550 | 0.1 |
| 23 | 0.98 | 10.0 | 0.100 | 0.1738 | 0.1 |
| 24 | 1.00 | 10.0 | 0.095 | 0.1630 | 0.0 |
| 25 | 1.01 | 10.0 | 0.128 | 0.1720 | 0.1 |
| 26 | 1.03 | 10.0 | 0.124 | 0.1661 | 0.1 |
| 27 | 1.05 | 10.0 | 0.095 | 0.1741 | 0.0 |
| 28 | 1.06 | 10.0 | 0.117 | 0.1697 | 0.1 |
| 29 | 1.08 | 10.0 | 0.146 | 0.1656 | 0.1 |
| 30 | 1.10 | 10.0 | 0.113 | 0.1677 | 0.1 |
| 31 | 1.12 | 10.0 | 0.128 | 0.1541 | 0.1 |
| 32 | 1.14 | 10.0 | 0.151 | 0.1566 | 0.1 |
| 33 | 1.16 | 10.0 | 0.120 | 0.1494 | 0.1 |
| 34 | 1.17 | 10.0 | 0.098 | 0.1500 | 0.1 |
| 35 | 1.19 | 10.0 | 0.101 | 0.1576 | 0.0 |
| 36 | 1.20 | 10.0 | 0.094 | 0.1589 | 0.0 |
| 37 | 1.21 | 10.0 | 0.111 | 0.1649 | 0.0 |
| 38 | 1.23 | 10.0 | 0.132 | 0.1699 | 0.1 |
| 39 | 1.24 | 10.0 | 0.102 | 0.1695 | 0.0 |
| 40 | 1.26 | 10.0 | 0.118 | 0.1756 | 0.1 |
| 41 | 1.27 | 10.0 | 0.141 | 0.1814 | 0.1 |
| 42 | 1.29 | 10.0 | 0.112 | 0.1845 | 0.1 |
| 43 | 1.31 | 10.0 | 0.142 | 0.1947 | 0.1 |
| 44 | 1.32 | 10.0 | 0.136 | 0.1951 | 0.1 |
| 45 | 1.34 | 10.0 | 0.140 | 0.2168 | 0.1 |
| 46 | 1.35 | 10.0 | 0.111 | 0.2267 | 0.0 |
| 47 | 1.37 | 10.0 | 0.135 | 0.2247 | 0.1 |
| 48 | 1.38 | 10.0 | 0.137 | 0.2238 | 0.1 |
| 49 | 1.40 | 10.0 | 0.117 | 0.2250 | 0.1 |
| 50 | 1.41 | 10.0 | 0.128 | 0.2244 | 0.1 |
| 51 | 1.43 | 10.0 | 0.167 | 0.2403 | 0.1 |
| 52 | 1.46 | 10.0 | 0.119 | 0.2417 | 0.0 |
| 53 | 1.48 | 10.0 | 0.118 | 0.2895 | 0.0 |
| 54 | 1.50 | 10.0 | 0.118 | 0.2647 | 0.0 |
| 55 | 1.52 | 10.0 | 0.110 | 0.2431 | 0.0 |
| 56 | 1.57 | 10.0 | 0.145 | 0.2487 | 0.1 |
| 57 | 1.60 | 10.0 | 0.163 | 0.2382 | 0.1 |
| 58 | 1.63 | 10.0 | 0.150 | 0.2310 | 0.1 |
| 59 | 1.65 | 10.0 | 0.196 | 0.2350 | 0.1 |
| 60 | 1.68 | 10.0 | 0.158 | 0.2535 | 0.1 |
| 61 | 1.72 | 10.0 | 0.160 | 0.2545 | 0.1 |
| 62 | 1.74 | 10.0 | 0.155 | 0.2819 | 0.1 |
| 63 | 1.77 | 10.0 | 0.107 | 0.2787 | 0.0 |
| 64 | 1.79 | 10.0 | 0.131 | 0.2928 | 0.0 |
| 65 | 1.82 | 10.0 | 0.127 | 0.2945 | 0.0 |
| 66 | 1.85 | 10.0 | 0.120 | 0.3220 | 0.0 |
| 67 | 1.87 | 10.0 | 0.147 | 0.3290 | 0.1 |
| 68 | 1.90 | 10.0 | 0.122 | 0.3322 | 0.0 |
| 69 | 1.92 | 9.9 | 0.145 | 0.3101 | 0.1 |
| 70 | 1.95 | 9.9 | 0.143 | 0.3118 | 0.1 |
| 71 | 1.97 | 9.9 | 0.114 | 0.3137 | 0.0 |
| 72 | 1.99 | 9.9 | 0.153 | 0.3206 | 0.1 |
| 73 | 2.02 | 9.9 | 0.159 | 0.3033 | 0.1 |
| 74 | 2.04 | 9.9 | 0.151 | 0.3007 | 0.0 |
| 75 | 2.06 | 9.9 | 0.135 | 0.2916 | 0.0 |
| 76 | 2.08 | 9.9 | 0.140 | 0.2719 | 0.1 |
| 77 | 2.10 | 9.9 | 0.163 | 0.2834 | 0.1 |
| 78 | 2.13 | 9.9 | 0.124 | 0.2830 | 0.0 |
| 79 | 2.15 | 9.9 | 0.115 | 0.2696 | 0.0 |
| 80 | 2.17 | 9.9 | 0.123 | 0.2719 | 0.0 |
| 81 | 2.18 | 9.9 | 0.116 | 0.2679 | 0.0 |
| 82 | 2.21 | 9.9 | 0.124 | 0.2670 | 0.0 |
| 83 | 2.23 | 9.9 | 0.145 | 0.2715 | 0.1 |
| 84 | 2.26 | 9.9 | 0.136 | 0.2726 | 0.0 |
| 85 | 2.29 | 9.9 | 0.146 | 0.2956 | 0.1 |
| 86 | 2.31 | 9.9 | 0.122 | 0.3047 | 0.0 |
| 87 | 2.34 | 9.9 | 0.159 | 0.3255 | 0.1 |
| 88 | 2.39 | 9.9 | 0.176 | 0.3047 | 0.1 |
| 89 | 2.44 | 9.9 | 0.244 | 0.3104 | 0.1 |
| 90 | 3.07 | 9.8 | 0.032 | 0.1368 | 0.0 |
| 91 | 3.63 | 9.8 | 0.065 | 0.1054 | 0.0 |
| 92 | 3.64 | 9.7 | 0.074 | 0.1093 | 0.0 |
| 93 | 3.65 | 9.7 | 0.080 | 0.1067 | 0.0 |
| 94 | 3.66 | 9.7 | 0.071 | 0.1117 | 0.0 |
| 95 | 4.40 | 9.6 | 0.050 | 0.0778 | 0.0 |
| 96 | 6.04 | 9.3 | 0.012 | 0.2664 | 0.0 |
| 97 | 7.07 | 9.0 | 0.155 | 0.2759 | 0.1 |
| 98 | 7.12 | 9.0 | 0.192 | 0.2738 | 0.1 |
| 99 | 7.19 | 9.0 | 0.171 | 0.2056 | 0.1 |
| 100 | 7.24 | 9.0 | 0.151 | 0.2624 | 0.1 |
| 101 | 7.29 | 9.0 | 0.199 | 0.3297 | 0.1 |
| 102 | 7.33 | 9.0 | 0.184 | 0.3175 | 0.1 |
| 103 | 7.44 | 8.9 | 0.157 | 0.5072 | 0.0 |
| 104 | 7.47 | 8.9 | 0.213 | 0.5064 | 0.1 |
| 105 | 8.70 | 8.6 | 0.136 | 0.8695 | 0.0 |
| 106 | 8.75 | 8.5 | 0.145 | 0.8793 | 0.0 |
| 107 | 8.81 | 8.5 | 0.273 | 0.6227 | 0.1 |
| 108 | 8.97 | 8.5 | 0.753 | 0.3632 | 1.1 |

The heat capacity comes to 1.06 MJ/(m³ K), and the last column to 0.0383 W/(m K). The mean mode moves at 0.17 km/s and has a width of 0.23 THz, against a mean spacing between branches of 9.25/108 = 0.086 THz. Weighted by the particle conductivity, the median speed is 1.13 km/s, the median lifetime 3.0 ps and the median mean free path 3.6 nm.

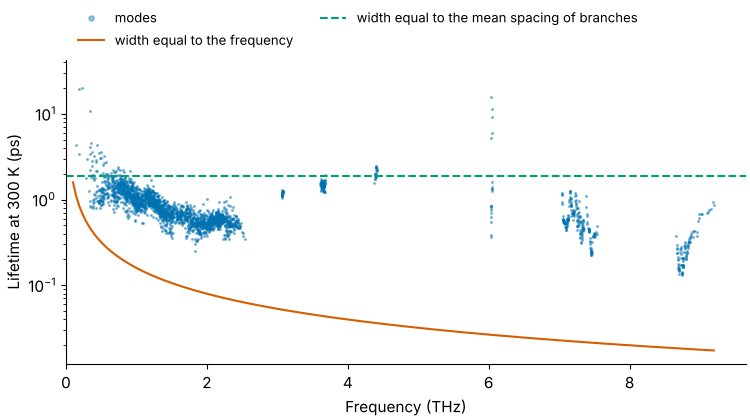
The lifetimes at 300 K of 2,500 modes of S27, picked at random from the mesh's distinct wave vectors. Modes below the dashed line overlap their neighbours, as do some above it where branches crowd. Below the solid line a mode would hardly oscillate, and none of those drawn lies there.

#### The conductivity

Conductivities are in W/(m K). x, y and z are the Cartesian axes in which the conventional cell's unit vectors are a = (1.000, 0.000, 0.000), b = (0.000, 1.000, 0.000), c = (0.000, 0.000, 1.000).

| T (K) | xx | yy | zz | yz | xz | xy | Mean as particles | Mean between branches | Mean in total | Width ÷ frequency, capped at 100%, mean by heat capacity |
| --- | --- | --- | --- | --- | --- | --- | --- | --- | --- | --- |
| 50 | 0.342 | 0.424 | 0.225 | 0.000 | 0.000 | 0.000 | 0.232 | 0.098 | 0.330 | 2.5% |
| 100 | 0.237 | 0.272 | 0.178 | 0.000 | 0.000 | 0.000 | 0.112 | 0.117 | 0.229 | 4.8% |
| 150 | 0.202 | 0.225 | 0.162 | 0.000 | 0.000 | 0.000 | 0.075 | 0.121 | 0.196 | 7.0% |
| 200 | 0.183 | 0.201 | 0.153 | 0.000 | 0.000 | 0.000 | 0.057 | 0.122 | 0.179 | 9.2% |
| 300 | 0.162 | 0.176 | 0.142 | 0.000 | 0.000 | 0.000 | 0.038 | 0.121 | 0.160 | 13.7% |
| 400 | 0.149 | 0.163 | 0.135 | 0.000 | 0.000 | 0.000 | 0.029 | 0.120 | 0.149 | 18.2% |
| 500 | 0.141 | 0.155 | 0.130 | 0.000 | 0.000 | 0.000 | 0.023 | 0.118 | 0.142 | 22.7% |
| 600 | 0.134 | 0.149 | 0.125 | 0.000 | 0.000 | 0.000 | 0.019 | 0.117 | 0.136 | 27.1% |
| 750 | 0.127 | 0.143 | 0.120 | 0.000 | 0.000 | 0.000 | 0.016 | 0.115 | 0.130 | 33.8% |
| 900 | 0.122 | 0.139 | 0.116 | 0.000 | 0.000 | 0.000 | 0.013 | 0.113 | 0.126 | 40.4% |

At 300 K the principal values are 0.142, 0.162 and 0.176, and the terms between branches give 76% of the mean. From 300 to 600 K the mean goes as T to the power −0.23, where particles with a classical heat capacity would give −1. The value at 50 K hangs on few modes, and is the least sure.

With the heat capacity C, the mean conductivity gives the diffusivity κ/C, which sets how fast a change of temperature spreads, and the effusivity √(κC), which sets how much heat a surface takes up.

| T (K) | κ (W/(m K)) | C (MJ/(m³ K)) | Diffusivity (mm²/s) | Effusivity (W √s/(m² K)) |
| --- | --- | --- | --- | --- |
| 100 | 0.229 | 0.949 | 0.241 | 470 |
| 300 | 0.160 | 1.06 | 0.151 | 410 |
| 600 | 0.136 | 1.08 | 0.127 | 380 |

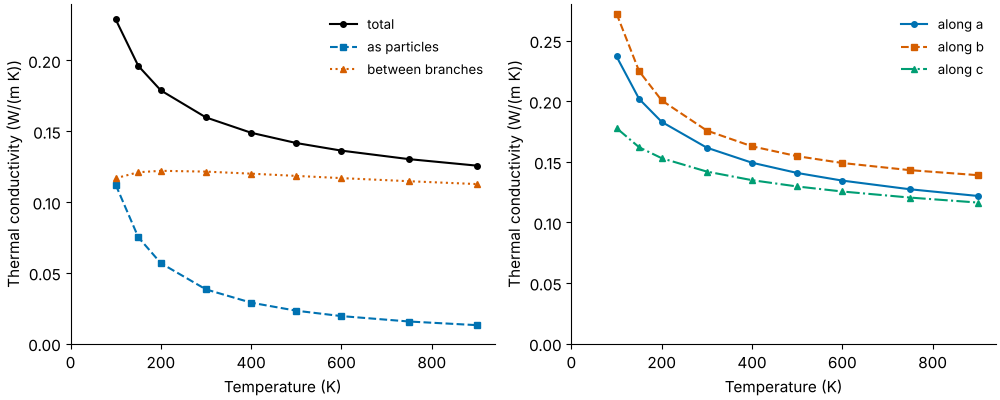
The lattice's thermal conductivity of S27, from the first run (on a mesh, with Lorentzian lines), as the mean over directions with its two parts (left), and in total along the conventional cell's axes (right).

#### Which phonons carry it

| Frequency (THz) | Particle conductivity at 300 K (mW/(m K)) |
| --- | --- |
| 0.00 to 0.46 | 24.6 |
| 0.46 to 0.93 | 7.6 |
| 0.93 to 1.39 | 1.9 |
| 1.39 to 1.85 | 1.0 |
| 1.85 to 2.32 | 1.0 |
| 2.32 to 2.78 | 0.3 |
| 2.78 to 3.24 | 0.0 |
| 3.24 to 3.71 | 0.1 |
| 3.71 to 4.17 | 0.0 |
| 4.17 to 4.63 | 0.0 |
| 4.63 to 5.10 | 0.0 |
| 5.10 to 5.56 | 0.0 |
| 5.56 to 6.03 | 0.0 |
| 6.03 to 6.49 | 0.0 |
| 6.49 to 6.95 | 0.0 |
| 6.95 to 7.42 | 0.4 |
| 7.42 to 7.88 | 0.1 |
| 7.88 to 8.34 | 0.0 |
| 8.34 to 8.81 | 0.1 |
| 8.81 to 9.27 | 1.1 |

| Mean free path up to (nm) | Share of the particle conductivity |
| --- | --- |
| 0.060 | 0.5% |
| 0.12 | 4.2% |
| 0.24 | 12.0% |
| 0.48 | 19.5% |
| 0.96 | 29.0% |
| 1.9 | 36.4% |
| 3.9 | 51.4% |
| 7.7 | 75.3% |
| 15 | 81.2% |

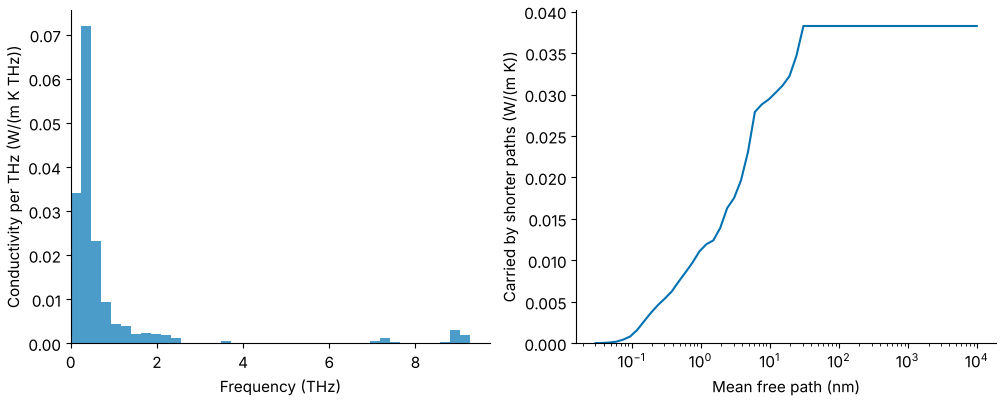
Which phonons of S27 carry the particle part of the conductivity at 300 K, by frequency (left) and accumulated over mean free path (right). Half of it comes from under 0.3 THz, and half from paths shorter than 3.6 nm.

Walls a distance L apart add a rate of about v/L to each mode. This is the mean conductivity with them, taking the terms between branches as unchanged, beside that of an isotopically pure crystal.

| T (K) | Large crystal | L = 10 nm | L = 30 nm | L = 100 nm | L = 1,000 nm | No isotopes |
| --- | --- | --- | --- | --- | --- | --- |
| 100 | 0.229 | 0.173 | 0.194 | 0.212 | 0.227 | 0.231 |
| 300 | 0.160 | 0.148 | 0.154 | 0.157 | 0.159 | 0.161 |
| 600 | 0.136 | 0.132 | 0.135 | 0.136 | 0.136 | 0.137 |

#### Convergence

At 300 K, as means over directions in W/(m K):

| Run | Wave vectors | Range of the constants (Å) | As particles | Between branches | Total |
| --- | --- | --- | --- | --- | --- |
| Main | 128 | 6.60 | 0.038 | 0.121 | 0.160 |
| Coarser mesh | 54 | 6.60 | 0.034 | 0.119 | 0.153 |
| Coarser mesh and shorter range | 54 | 5.55 | 0.036 | 0.119 | 0.155 |

The bar below also uses the test against r²SCAN+rVV10 that was made for the thermal expansion, in which the potential's harmonic forces were 0.97 times DFT's, and its anharmonic ones 1.00 times.

The runs' differences give an error bar on the mean at 300 K. Where the finer mesh gives more, what a mesh misses is taken to go as its spacing. The particle part goes as the harmonic constants to the power 3.5, over the square of the cubic ones, and the coherence roughly as the root of the harmonic ones. Scaling each set to match DFT's forces gives the last two rows.

| Source | Arithmetic | Change (W/(m K)) |
| --- | --- | --- |
| Mesh, carried on to an endless one | (0.160 − 0.153)/(∛(128/54) − 1) | 0.021 |
| Range of the constants | 0.155 − 0.153 | 0.002 |
| The potential against DFT, in the particle part | 0.038 × (1.00²/0.97^3.5 − 1) | 0.004 |
| The potential against DFT, in the coherence | 0.121 × (1/√0.97 − 1) | 0.002 |

The root of the sum of their squares is 0.022 W/(m K).

A finite mesh misses the longest sound waves, and relaxation times treat collisions that keep the crystal momentum as if they resisted the flow. Both tend to make the value too low, and leaving out four-phonon scattering and defects makes it too high.

### The polymorph's values

At 300 K the mean is 0.160 ± 0.022 W/(m K). That bar is the mean's alone, and covers the mesh and the range of the third-order constants, and the potential's difference from DFT. It doesn't cover the harmonic supercell's size, four-phonon scattering, the shift of frequencies with temperature or defects, which may matter more.

At 300 K S27 conducts 0.162, 0.176 and 0.142 W/(m K) along its conventional axes a, b and c. Half of its particle part comes from mean free paths under 3.6 nm, and grains of 30 nm would bring the mean down to 0.154 W/(m K).

The formula for the coherence counts beating within one layer, chain or molecular unit as flow, even where no force joins that unit to the next. So it can overstate the conductivity across weak bonds, and with it the mean, which the bar doesn't cover. In S27 the modes' widths at 300 K average 14% of their frequencies, counting none as over 100%, and modes wider than their frequency hold 0.0% of the heat capacity. The theory takes the widths to be small, so the value is far rougher than its bar. With the force constants interpolated between the supercell's own wave vectors, S27 has imaginary modes down to 0.13i THz, which are left out of any sum that meets them. At q = (0, 0, −1/3) in the conventional cell's reciprocal axes, interpolation gives 0.13i THz, and a supercell that holds that wave vector gives 0.26 THz. So that mode is an artefact of the interpolation. In S27 50% of the rms force at 300 K isn't harmonic, so its values at that temperature and above are rough. No separate long-range electric term is added to the phonons, so the splitting of longitudinal from transverse optical modes is missing at Γ and rough near it. The values are for a perfect crystal, and assume that the phase survives at each temperature.

The terms between branches here have Lorentzian lines, which overstate the pairs of modes that lie far apart in frequency. A rough test took the modes as damped oscillators instead, with 16 wave vectors, a small supercell and the widths found before. At 300 K it lowers the mean conductivity of S27 by 6%, or 7% in the worst direction. So the values with Lorentzians are probably too high by about that much, which their bars don't cover.

Further known sources of error: the Lorentzian lines, which overstate the terms between branches; the mesh of k-points or wave vectors.

## Inelastic neutron scattering of polymorph S27

The phonons here are calculated in the learned interatomic potential that was used for the structure search.

A neutron that creates a phonon loses that phonon's energy, so the scattering at each momentum transfer Q maps the spectrum. For one mode of angular frequency ω and eigenvector e, the strength is |Σ b·exp(−Q·U·Q/2)·(Q·e)/√m|²·(n + 1)·ħ/(2ω). Σ runs over the primitive cell's N atoms, b is the natural element's coherent scattering length in pymatgen's table, U the atom's mean square displacement, m its mass and n the mode's occupation. The dynamical matrix is taken at Q with the atoms' positions in its phases, so e already holds the phase factor through which the atoms interfere. S(Q, E) is the sum of the strengths in an energy bin, averaged over the directions of Q, and divided by N and by the bin's width. Modes under 0.1 THz are left out.

### Polymorph S27

The phonons are the learned potential's, from a supercell of 144 atoms. In each of 40 shells of Q, 0.25 1/Å thick, 100 vectors were drawn at random. The table gives S(Q, E) in thousandths of fm² per meV and atom, averaged over ranges of Q in 1/Å. Empty rows are skipped. Below the optical modes the scattering comes from few of the vectors, and is the least sure. Warming fills the low modes, but its thermal factor also weakens every one-phonon line, so the warm spectrum can lie under the cold one at high energies.

| Energy (meV) | 20 K, Q 0 to 2 | 20 K, Q 2 to 4 | 20 K, Q 4 to 6 | 20 K, Q 6 to 8 | 20 K, Q 8 to 10 | 300 K, Q 2 to 10 |
| --- | --- | --- | --- | --- | --- | --- |
| 0.0 to 1.0 | 3.4 | 63.3 | 149.3 | 273.8 | 555.7 | 539.4 |
| 1.0 to 2.0 | 20.9 | 154.3 | 449.0 | 712.4 | 1074.0 | 987.1 |
| 2.0 to 3.0 | 29.6 | 231.8 | 602.1 | 1037.2 | 1480.5 | 1148.1 |
| 3.0 to 4.0 | 34.2 | 271.2 | 674.1 | 1171.9 | 1705.4 | 1219.0 |
| 4.0 to 5.0 | 29.5 | 214.8 | 536.6 | 943.5 | 1378.6 | 838.8 |
| 5.0 to 6.0 | 23.2 | 167.6 | 417.2 | 761.1 | 1053.2 | 578.4 |
| 6.0 to 7.0 | 10.9 | 74.2 | 183.8 | 322.3 | 478.8 | 230.3 |
| 7.0 to 8.0 | 9.0 | 68.9 | 177.6 | 313.8 | 444.2 | 217.7 |
| 8.0 to 8.9 | 9.1 | 67.4 | 176.5 | 309.0 | 437.4 | 198.1 |
| 8.9 to 9.9 | 5.5 | 42.0 | 116.3 | 197.7 | 294.4 | 127.8 |
| 9.9 to 10.9 | 0.8 | 6.4 | 15.1 | 25.8 | 40.1 | 16.7 |
| 11.9 to 12.9 | 0.5 | 4.7 | 12.2 | 20.5 | 29.9 | 12.4 |
| 14.9 to 15.9 | 1.4 | 10.4 | 25.7 | 46.0 | 70.9 | 22.0 |
| 17.9 to 18.9 | 0.7 | 4.4 | 10.7 | 17.1 | 25.6 | 7.8 |
| 24.9 to 25.8 | 1.3 | 4.4 | 12.1 | 24.8 | 35.7 | 7.6 |
| 28.8 to 29.8 | 2.8 | 17.9 | 44.3 | 80.2 | 108.5 | 27.1 |
| 29.8 to 30.8 | 4.1 | 24.0 | 58.7 | 104.5 | 152.0 | 34.2 |
| 30.8 to 31.8 | 1.4 | 6.6 | 17.3 | 28.0 | 39.5 | 9.3 |
| 35.8 to 36.8 | 3.2 | 17.1 | 44.4 | 77.4 | 112.8 | 29.3 |
| 36.8 to 37.8 | 0.5 | 2.9 | 5.3 | 10.6 | 17.3 | 4.1 |
| 37.8 to 38.8 | 0.1 | 0.6 | 2.5 | 3.9 | 4.5 | 1.4 |

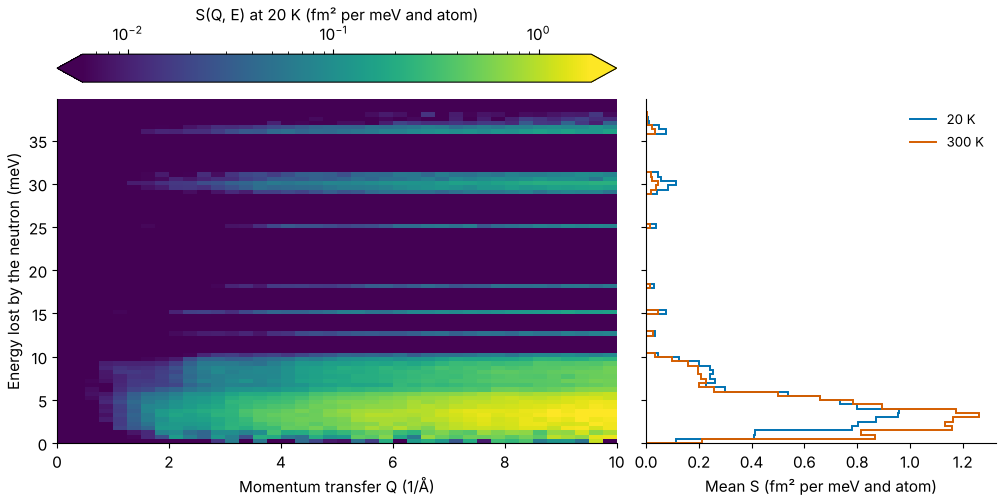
The coherent one-phonon scattering by a powder of S27 at 20 K (left, on a logarithmic scale), and its mean over Q from 2 to 10 1/Å at two temperatures (right). The speckle comes from sampling 100 vectors in each shell of Q.

These are the peaks of the mean spectrum at 20 K. A peak is a bin, 0.50 meV wide, that stands over three combined standard errors above the dip between it and any higher one. The search starts after the first bin that lies wholly above 0.1 THz, and at most the ten highest are listed.

| Energy (meV) | THz | S (fm² per meV and atom) | Standard error of S over ten batches of directions |
| --- | --- | --- | --- |
| 3.7 | 0.90 | 0.9585 | ±0.0152 |
| 7.2 | 1.74 | 0.2601 | ±0.0026 |
| 12.7 | 3.06 | 0.0337 | ±0.0015 |
| 15.2 | 3.67 | 0.0765 | ±0.0009 |
| 18.1 | 4.39 | 0.0289 | ±0.0009 |
| 25.1 | 6.07 | 0.0385 | ±0.0012 |
| 30.1 | 7.27 | 0.1130 | ±0.0014 |
| 36.0 | 8.71 | 0.0765 | ±0.0020 |

### Limits

As a test, six supercells were drawn from the harmonic phonons' own distribution of displacements, with zero-point motion. This is the rms force that the harmonic constants miss in them, as a share of the whole, at the first of 100, 300 and 600 K where it passes 40%. A large share need not shift an element's mean frequency much.

| T (K) | All atoms of S27 | Mg | Rb | I | Hg | Tl |
| --- | --- | --- | --- | --- | --- | --- |
| 300 | 50% | 34% | 75% | 51% | 39% | 58% |

The bars cover the sampling alone. Incoherent scattering, absorption, scattering by several phonons and the modes' widths are left out, as is which Q and E an instrument can reach. With the force constants interpolated between the supercell's own wave vectors, S27 has imaginary modes down to 0.13i THz, which are left out of any sum that meets them. At q = (0, 0, −1/3) in the conventional cell's reciprocal axes, interpolation gives 0.13i THz, and a supercell that holds that wave vector gives 0.26 THz. So that mode is an artefact of the interpolation. In S27 50% of the rms force at 300 K isn't harmonic, so its values at that temperature and above are rough. No separate long-range electric term is added to the phonons, so the splitting of longitudinal from transverse optical modes is missing at Γ and rough near it. Neutrons are strongly absorbed by natural Hg, and that absorption is left out.

## Powder patterns and thermal motion of polymorph S27

DFT here is VASP in r²SCAN+rVV10.

The phonons here are calculated in the learned interatomic potential that was used for the structure search.

A powder pattern is how a laboratory would recognise the phase. The lines' places follow from the cell by Bragg's law, λ = 2d sin θ, and their strengths from the structure factor F = Σ f·exp(−2π² g·U·g)·exp(2πi g·r), summed over the atoms. Here g is the reciprocal vector of length 1/d, r an atom's place, U its tensor of mean square displacements, and f its scattering strength. For X-rays f starts at the atomic number and falls with sin θ/λ, and for neutrons it's a fixed length, which doesn't grow with the atomic number. Both come from standard tables for neutral, natural atoms. The wavelength is set to λ = 1.5406 Å (copper Kα₁) throughout.

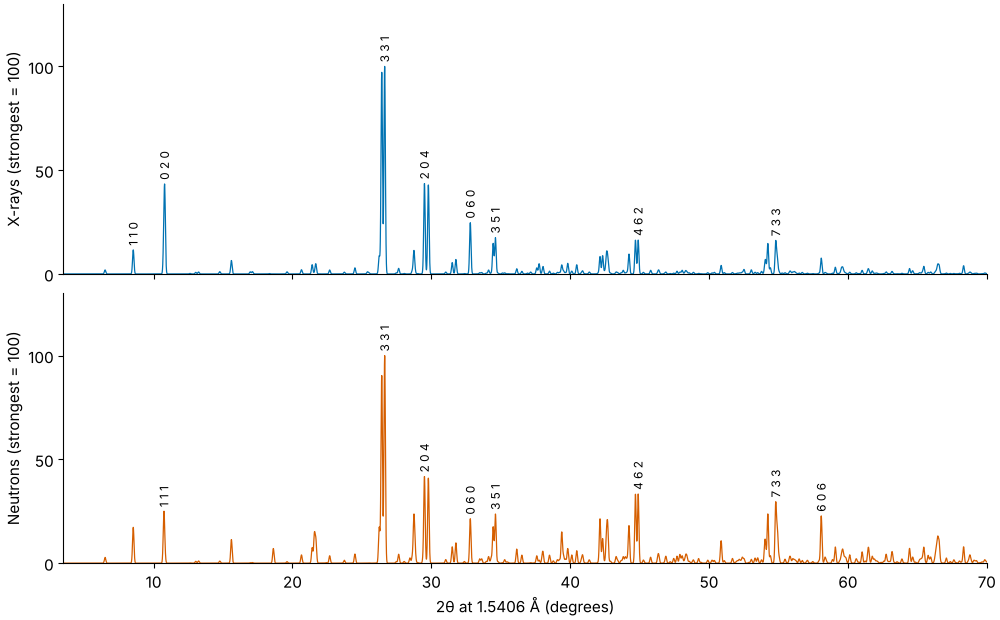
The calculated powder pattern of S27, for X-rays (top) and neutrons (bottom). Lines are given a full width of 0.12°, and some strong peaks are labelled, in the conventional cell of S27, by the reflection that adds the most at their top.

### Polymorph S27

DFT's static cell, in C222, has a = 13.069, b = 16.350 and c = 13.284 Å, with α = 90.0°, β = 90.0° and γ = 90.0°. The thermal strain comes from the learned potential's phonons in twelve strained cells. To first order it is the elastic compliance times Σ E·γ/V, where E is a mode's energy with its zero-point part, γ its Grüneisen tensor and V the volume. At 300 K that gives 2.24%, 0.10% and 2.16% along a, b and c. The cell then has a = 13.363, b = 16.367 and c = 13.571 Å, with α = 90.0°, β = 90.0° and γ = 90.0°, which is 4.6% larger in volume. The fractional coordinates are left as DFT's.

#### Thermal motion

An atom of mass m has U = Σ E·e·e*/(m·ω²), averaged over the mesh's wave vectors and summed over the branches, where E is a mode's energy with its zero-point part and e the atom's part of its eigenvector. These come from the learned potential's harmonic phonons, on a mesh of 8×8×6. A finite mesh misses a little of the longest waves' motion. At 300 K the distinct sites have the following, in Å², with B = 8π²U for the mean.

| Element and Wyckoff letter | x | y | z | Least U | Middle | Greatest | Mean U | B |
| --- | --- | --- | --- | --- | --- | --- | --- | --- |
| Mg l | 0.7557 | 0.9995 | 0.2408 | 0.0188 | 0.0323 | 0.0373 | 0.0295 | 2.33 |
| Rb d | 0.0000 | 0.0000 | 0.5000 | 0.0326 | 0.0371 | 0.1303 | 0.0667 | 5.27 |
| Rb c | 0.5000 | 0.0000 | 0.5000 | 0.0374 | 0.0415 | 0.0620 | 0.0470 | 3.71 |
| I l | 0.7540 | 0.1084 | 0.0884 | 0.0228 | 0.0402 | 0.0549 | 0.0393 | 3.10 |
| I l | 0.5877 | 0.3913 | 0.7484 | 0.0234 | 0.0374 | 0.0642 | 0.0417 | 3.29 |
| I l | 0.4084 | 0.1041 | 0.2502 | 0.0246 | 0.0347 | 0.0370 | 0.0321 | 2.53 |
| I l | 0.7530 | 0.8996 | 0.5939 | 0.0247 | 0.0351 | 0.0464 | 0.0354 | 2.79 |
| I h | 0.5000 | 0.7554 | 0.5000 | 0.0258 | 0.0270 | 0.0627 | 0.0385 | 3.04 |
| I g | 0.5000 | 0.7535 | 0.0000 | 0.0241 | 0.0275 | 0.0304 | 0.0273 | 2.16 |
| Hg g | 0.5000 | 0.0793 | 0.0000 | 0.0242 | 0.0409 | 0.0528 | 0.0393 | 3.10 |
| Tl l | 0.3917 | 0.2487 | 0.7384 | 0.0337 | 0.0380 | 0.0711 | 0.0476 | 3.76 |
| Tl k | 0.2500 | 0.7500 | 0.8904 | 0.0331 | 0.0365 | 0.0556 | 0.0418 | 3.30 |
| Tl k | 0.2500 | 0.2500 | 0.4005 | 0.0335 | 0.0394 | 0.0994 | 0.0574 | 4.54 |

| T (K) | Mean U of Mg | Mean U of Rb | Mean U of I | Mean U of Hg | Mean U of Tl |
| --- | --- | --- | --- | --- | --- |
| 0 | 0.0042 | 0.0044 | 0.0028 | 0.0023 | 0.0027 |
| 100 | 0.0110 | 0.0194 | 0.0124 | 0.0133 | 0.0164 |
| 200 | 0.0201 | 0.0380 | 0.0243 | 0.0262 | 0.0325 |
| 300 | 0.0295 | 0.0568 | 0.0363 | 0.0393 | 0.0486 |
| 400 | 0.0390 | 0.0757 | 0.0483 | 0.0523 | 0.0648 |
| 600 | 0.0581 | 0.1134 | 0.0724 | 0.0785 | 0.0971 |
| 900 | 0.0869 | 0.1701 | 0.1085 | 0.1177 | 0.1457 |

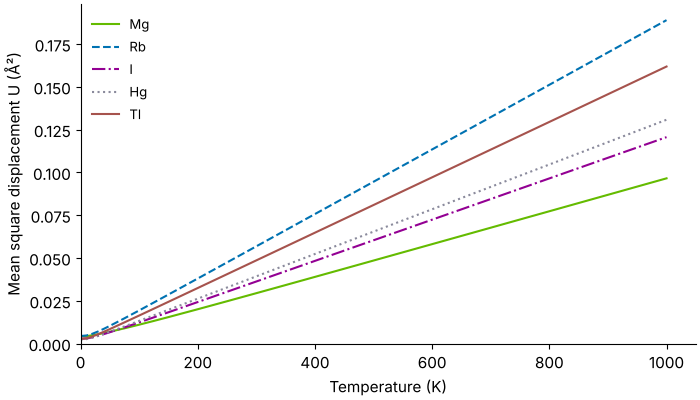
The harmonic mean square displacement along one direction in S27, averaged over directions and over each element's atoms. What remains at 0 K is zero-point motion.

#### The strongest X-ray line, worked through

For 1 3 3, d = 3.3697 Å, so 2θ = 26.43° and sin θ/λ = 0.1484 per Å. Each element's sum is over its atoms in the calculated cell of 36, and holds their phases and thermal factors.

| Element | f (electrons) | Sum, real part | Imaginary part |
| --- | --- | --- | --- |
| Mg | 9.52 | −0.030 | 0.030 |
| Rb | 31.74 | 0.040 | 0.000 |
| I | 45.81 | −0.124 | 10.454 |
| Hg | 72.34 | −0.143 | 0.003 |
| Tl | 73.04 | 0.020 | 5.666 |

Adding f times each sum gives |F| = 893.4 electrons. The line's strength is |F|² times the number of equivalent reflections, 8, times the Lorentz and polarisation factor (1 + cos²2θ)/(sin²θ·cos θ) = 35.4. Neutrons have the same form without the factor 1 + cos²2θ.

#### Lines

From 2θ = 3.1° to 70°, 190 distinct reflections reach 1% of the strongest for X-rays or for neutrons. These are the 150 strongest. Reflections that overlap are listed apart.

| h k l | d (Å) | 2θ (°) | Equivalents | X-ray F (electrons) | X-ray strength (strongest = 100) | Neutron F (fm) | Neutron strength (strongest = 100) |
| --- | --- | --- | --- | --- | --- | --- | --- |
| 0 0 1 | 13.5707 | 6.51 | 2 | 60.2 | 2.0 | 9.3 | 3.1 |
| 1 1 0 | 10.3508 | 8.54 | 4 | 137.6 | 12.0 | 21.6 | 19.3 |
| 1 1 1 | 8.2301 | 10.74 | 8 | 134.5 | 14.4 | 21.8 | 25.1 |
| 0 2 0 | 8.1833 | 10.80 | 2 | 432.5 | 36.8 | 21.0 | 5.7 |
| 1 1 2 | 5.6747 | 15.60 | 8 | 133.9 | 6.7 | 22.5 | 12.7 |
| 2 0 2 | 4.7607 | 18.62 | 4 | 9.5 | 0.0 | 29.8 | 7.9 |
| 3 1 0 | 4.2979 | 20.65 | 4 | 141.4 | 2.1 | 24.7 | 4.4 |
| 1 1 3 | 4.1450 | 21.42 | 8 | 154.0 | 4.6 | 24.7 | 8.3 |
| 2 2 2 | 4.1150 | 21.58 | 8 | 47.2 | 0.4 | 33.4 | 14.9 |
| 3 1 1 | 4.0973 | 21.67 | 8 | 148.4 | 4.2 | 24.2 | 7.8 |
| 0 4 0 | 4.0917 | 21.70 | 2 | 146.5 | 1.0 | 38.9 | 5.0 |
| 0 4 1 | 3.9175 | 22.68 | 4 | 150.8 | 2.0 | 25.7 | 4.0 |
| 2 0 3 | 3.7458 | 23.73 | 4 | 106.6 | 0.9 | 16.8 | 1.6 |
| 3 1 2 | 3.6308 | 24.50 | 8 | 143.8 | 3.0 | 21.7 | 4.9 |
| 0 0 4 | 3.3927 | 26.25 | 2 | 524.1 | 8.7 | 90.6 | 18.8 |
| 2 4 1 | 3.3794 | 26.35 | 8 | 100.3 | 1.3 | 21.6 | 4.2 |
| 1 3 3 | 3.3697 | 26.43 | 8 | 893.4 | 100.0 | 105.2 | 100.0 |
| 3 3 1 | 3.3439 | 26.64 | 8 | 882.5 | 96.0 | 103.7 | 95.8 |
| 4 0 0 | 3.3406 | 26.66 | 2 | 522.8 | 8.4 | 90.7 | 18.3 |
| 1 1 4 | 3.2239 | 27.65 | 8 | 156.2 | 2.8 | 24.1 | 4.8 |
| 0 2 4 | 3.1340 | 28.46 | 4 | 5.3 | 0.0 | 26.8 | 2.8 |
| 3 1 3 | 3.1158 | 28.63 | 8 | 117.2 | 1.5 | 20.3 | 3.2 |
| 2 4 2 | 3.1031 | 28.75 | 8 | 325.1 | 11.1 | 56.4 | 24.5 |
| 1 5 1 | 3.0955 | 28.82 | 8 | 116.7 | 1.4 | 20.6 | 3.2 |
| 4 2 0 | 3.0929 | 28.84 | 4 | 24.2 | 0.0 | 29.2 | 3.3 |
| 0 4 3 | 3.0345 | 29.41 | 4 | 95.2 | 0.5 | 23.1 | 2.0 |
| 2 0 4 | 3.0250 | 29.50 | 4 | 952.0 | 44.9 | 112.5 | 46.4 |
| 4 0 2 | 2.9971 | 29.79 | 4 | 955.3 | 44.3 | 112.9 | 45.9 |
| 1 5 2 | 2.8790 | 31.04 | 8 | 103.1 | 0.9 | 17.0 | 1.9 |
| 2 2 4 | 2.8374 | 31.51 | 8 | 256.3 | 5.7 | 36.9 | 8.8 |
| 4 2 2 | 2.8143 | 31.77 | 8 | 284.8 | 6.9 | 40.7 | 10.6 |
| 0 6 0 | 2.7278 | 32.81 | 2 | 1137.4 | 25.5 | 126.3 | 24.0 |
| 0 6 1 | 2.6743 | 33.48 | 4 | 130.5 | 0.6 | 28.1 | 2.3 |
| 3 1 4 | 2.6630 | 33.63 | 8 | 97.4 | 0.7 | 20.0 | 2.3 |
| 1 1 5 | 2.6254 | 34.12 | 8 | 163.9 | 1.9 | 25.2 | 3.5 |
| 0 4 4 | 2.6117 | 34.31 | 4 | 102.4 | 0.4 | 30.6 | 2.6 |
| 1 5 3 | 2.6011 | 34.45 | 8 | 461.9 | 15.1 | 59.6 | 19.5 |
| 3 5 1 | 2.5892 | 34.62 | 8 | 464.2 | 15.1 | 60.4 | 19.8 |
| 5 1 1 | 2.5891 | 34.62 | 8 | 189.4 | 2.5 | 27.6 | 4.2 |
| 4 4 0 | 2.5877 | 34.64 | 4 | 105.0 | 0.4 | 31.2 | 2.7 |
| 4 4 1 | 2.5419 | 35.28 | 8 | 89.5 | 0.5 | 18.9 | 1.9 |
| 2 6 1 | 2.4828 | 36.15 | 8 | 201.6 | 2.6 | 38.9 | 7.6 |
| 3 5 2 | 2.4585 | 36.52 | 8 | 94.2 | 0.6 | 19.1 | 1.8 |
| 5 1 2 | 2.4584 | 36.52 | 8 | 109.5 | 0.7 | 22.6 | 2.5 |
| 1 3 5 | 2.3908 | 37.59 | 8 | 226.1 | 3.0 | 29.1 | 4.0 |
| 4 0 4 | 2.3804 | 37.76 | 4 | 419.5 | 5.1 | 26.3 | 1.6 |
| 2 6 2 | 2.3668 | 37.99 | 8 | 91.4 | 0.5 | 25.2 | 2.9 |
| 5 3 1 | 2.3633 | 38.04 | 8 | 246.0 | 3.5 | 31.6 | 4.6 |
| 0 6 3 | 2.3359 | 38.51 | 4 | 224.1 | 1.4 | 43.9 | 4.3 |
| 1 7 0 | 2.3031 | 39.08 | 4 | 170.8 | 0.8 | 29.0 | 1.8 |
| 3 1 5 | 2.2948 | 39.23 | 8 | 119.5 | 0.8 | 21.0 | 1.9 |
| 4 2 4 | 2.2856 | 39.39 | 8 | 290.3 | 4.5 | 62.3 | 16.7 |
| 3 5 3 | 2.2786 | 39.52 | 8 | 105.2 | 0.6 | 20.0 | 1.7 |
| 5 1 3 | 2.2785 | 39.52 | 8 | 132.1 | 0.9 | 22.3 | 2.1 |
| 1 7 1 | 2.2706 | 39.66 | 8 | 112.7 | 0.7 | 22.2 | 2.1 |
| 0 0 6 | 2.2618 | 39.82 | 2 | 609.3 | 4.8 | 80.3 | 6.8 |
| 4 4 3 | 2.2462 | 40.11 | 8 | 166.7 | 1.4 | 32.6 | 4.4 |
| 6 0 0 | 2.2271 | 40.47 | 2 | 605.9 | 4.6 | 81.0 | 6.7 |
| 1 1 6 | 2.2096 | 40.80 | 8 | 97.3 | 0.5 | 19.3 | 1.5 |
| 2 6 3 | 2.2051 | 40.89 | 8 | 174.2 | 1.5 | 32.3 | 4.2 |
| 2 0 6 | 2.1424 | 42.15 | 4 | 592.9 | 8.0 | 104.5 | 20.8 |
| 2 4 5 | 2.1423 | 42.15 | 8 | 122.6 | 0.7 | 28.6 | 3.1 |
| 3 3 5 | 2.1332 | 42.34 | 8 | 449.8 | 9.1 | 59.1 | 13.2 |
| 5 3 3 | 2.1201 | 42.61 | 8 | 451.2 | 9.0 | 59.8 | 13.4 |
| 6 0 2 | 2.1160 | 42.70 | 4 | 562.6 | 7.0 | 100.9 | 19.0 |
| 4 6 0 | 2.1129 | 42.76 | 4 | 256.5 | 1.4 | 20.6 | 0.8 |
| 4 6 1 | 2.0877 | 43.30 | 8 | 150.3 | 1.0 | 30.9 | 3.5 |
| 1 5 5 | 2.0643 | 43.82 | 8 | 201.6 | 1.7 | 30.3 | 3.3 |
| 4 4 4 | 2.0575 | 43.97 | 8 | 105.1 | 0.5 | 30.4 | 3.3 |
| 1 7 3 | 2.0524 | 44.09 | 8 | 136.1 | 0.8 | 24.0 | 2.0 |
| 3 7 1 | 2.0465 | 44.22 | 8 | 141.7 | 0.8 | 24.6 | 2.1 |
| 5 5 1 | 2.0465 | 44.22 | 8 | 203.9 | 1.7 | 30.4 | 3.2 |
| 0 8 0 | 2.0458 | 44.24 | 2 | 851.8 | 7.4 | 129.3 | 14.6 |
| 2 6 4 | 2.0258 | 44.70 | 8 | 648.6 | 16.7 | 103.6 | 37.0 |
| 4 6 2 | 2.0173 | 44.90 | 8 | 653.8 | 16.8 | 104.5 | 37.3 |
| 3 1 6 | 2.0015 | 45.27 | 8 | 142.7 | 0.8 | 22.2 | 1.7 |
| 3 7 2 | 1.9801 | 45.79 | 8 | 138.6 | 0.7 | 26.3 | 2.3 |
| 0 8 2 | 1.9587 | 46.32 | 4 | 203.3 | 0.8 | 43.4 | 3.0 |
| 2 8 0 | 1.9562 | 46.38 | 4 | 176.2 | 0.6 | 39.8 | 2.6 |
| 2 8 1 | 1.9362 | 46.89 | 8 | 136.7 | 0.7 | 28.5 | 2.6 |
| 4 6 3 | 1.9143 | 47.45 | 8 | 107.6 | 0.4 | 28.6 | 2.5 |
| 1 7 4 | 1.9055 | 47.69 | 8 | 166.6 | 1.0 | 28.8 | 2.5 |
| 2 4 6 | 1.8979 | 47.89 | 8 | 144.5 | 0.7 | 36.0 | 4.0 |
| 3 5 5 | 1.8916 | 48.06 | 8 | 198.8 | 1.3 | 29.9 | 2.7 |
| 5 5 3 | 1.8824 | 48.31 | 8 | 182.3 | 1.1 | 27.5 | 2.3 |
| 6 4 2 | 1.8796 | 48.39 | 8 | 94.2 | 0.3 | 29.6 | 2.6 |
| 2 6 5 | 1.8489 | 49.24 | 8 | 98.8 | 0.3 | 29.2 | 2.5 |
| 1 3 7 | 1.8099 | 50.38 | 8 | 163.0 | 0.8 | 22.7 | 1.4 |
| 4 6 4 | 1.7935 | 50.87 | 8 | 372.4 | 4.1 | 64.5 | 11.5 |
| 0 8 4 | 1.7520 | 52.17 | 4 | 165.8 | 0.4 | 37.5 | 1.9 |
| 5 7 1 | 1.7451 | 52.39 | 8 | 143.8 | 0.6 | 25.0 | 1.6 |
| 4 8 0 | 1.7447 | 52.40 | 4 | 130.5 | 0.2 | 32.9 | 1.4 |
| 0 6 6 | 1.7411 | 52.52 | 4 | 394.8 | 2.2 | 40.7 | 2.2 |
| 6 6 0 | 1.7251 | 53.04 | 4 | 388.5 | 2.0 | 39.8 | 2.0 |
| 5 1 6 | 1.7170 | 53.31 | 8 | 132.9 | 0.5 | 25.8 | 1.7 |
| 6 6 1 | 1.7114 | 53.50 | 8 | 154.9 | 0.6 | 33.5 | 2.9 |
| 0 0 8 | 1.6963 | 54.01 | 2 | 680.7 | 3.0 | 120.9 | 9.1 |
| 2 8 4 | 1.6947 | 54.07 | 8 | 386.6 | 3.9 | 40.9 | 4.2 |
| 3 3 7 | 1.6901 | 54.23 | 8 | 658.2 | 11.1 | 94.2 | 22.1 |
| 4 8 2 | 1.6897 | 54.24 | 8 | 402.2 | 4.1 | 43.1 | 4.6 |
| 2 6 6 | 1.6848 | 54.41 | 8 | 341.5 | 3.0 | 37.4 | 3.5 |
| 1 9 3 | 1.6740 | 54.79 | 8 | 400.5 | 4.0 | 57.4 | 8.1 |
| 7 3 3 | 1.6739 | 54.80 | 8 | 660.1 | 10.9 | 94.9 | 22.0 |
| 6 6 2 | 1.6719 | 54.87 | 8 | 298.1 | 2.2 | 30.6 | 2.3 |
| 3 9 1 | 1.6708 | 54.91 | 8 | 383.8 | 3.7 | 55.7 | 7.6 |
| 8 0 0 | 1.6703 | 54.93 | 2 | 694.9 | 3.0 | 123.8 | 9.3 |
| 4 6 5 | 1.6672 | 55.04 | 8 | 206.6 | 1.1 | 36.5 | 3.2 |
| 3 7 5 | 1.6460 | 55.81 | 8 | 188.3 | 0.9 | 30.6 | 2.2 |
| 2 0 8 | 1.6442 | 55.87 | 4 | 270.6 | 0.9 | 38.5 | 1.8 |
| 5 7 3 | 1.6400 | 56.03 | 8 | 197.3 | 0.9 | 31.2 | 2.3 |
| 4 8 3 | 1.6278 | 56.49 | 8 | 142.3 | 0.5 | 31.3 | 2.3 |
| 8 0 2 | 1.6219 | 56.71 | 4 | 255.9 | 0.8 | 35.3 | 1.4 |
| 6 0 6 | 1.5869 | 58.08 | 4 | 839.1 | 7.7 | 146.1 | 23.8 |
| 0 6 7 | 1.5802 | 58.35 | 4 | 247.7 | 0.7 | 52.2 | 3.0 |
| 0 4 8 | 1.5670 | 58.89 | 4 | 184.5 | 0.4 | 41.5 | 1.9 |
| 3 5 7 | 1.5621 | 59.09 | 8 | 354.5 | 2.7 | 53.8 | 6.3 |
| 5 1 7 | 1.5621 | 59.09 | 8 | 161.0 | 0.5 | 27.5 | 1.6 |
| 4 8 4 | 1.5515 | 59.53 | 8 | 350.9 | 2.6 | 38.5 | 3.2 |
| 7 5 3 | 1.5493 | 59.63 | 8 | 366.4 | 2.8 | 55.4 | 6.6 |
| 8 4 0 | 1.5464 | 59.75 | 4 | 252.8 | 0.7 | 52.6 | 3.0 |
| 4 6 6 | 1.5440 | 59.85 | 8 | 139.7 | 0.4 | 34.7 | 2.6 |
| 6 6 4 | 1.5378 | 60.12 | 8 | 173.7 | 0.6 | 39.9 | 3.4 |
| 3 7 6 | 1.5271 | 60.59 | 8 | 143.0 | 0.4 | 26.5 | 1.5 |
| 0 8 6 | 1.5172 | 61.02 | 4 | 425.2 | 1.8 | 76.7 | 6.1 |
| 5 3 7 | 1.5081 | 61.43 | 8 | 268.3 | 1.4 | 40.0 | 3.3 |
| 6 8 0 | 1.5066 | 61.50 | 4 | 417.6 | 1.7 | 76.0 | 5.9 |
| 7 3 5 | 1.5011 | 61.75 | 8 | 251.9 | 1.2 | 38.1 | 3.0 |
| 2 8 6 | 1.4796 | 62.75 | 8 | 224.1 | 0.9 | 46.5 | 4.3 |
| 6 8 2 | 1.4708 | 63.16 | 8 | 230.3 | 1.0 | 48.1 | 4.6 |
| 6 6 5 | 1.4559 | 63.89 | 8 | 138.1 | 0.3 | 34.2 | 2.3 |
| 1 3 9 | 1.4448 | 64.44 | 8 | 368.5 | 2.4 | 56.3 | 6.1 |
| 0 6 8 | 1.4405 | 64.65 | 4 | 417.9 | 1.5 | 53.6 | 2.7 |
| 3 9 5 | 1.4307 | 65.15 | 8 | 181.2 | 0.6 | 28.3 | 1.5 |
| 4 6 7 | 1.4285 | 65.26 | 8 | 90.6 | 0.1 | 28.5 | 1.5 |
| 5 9 3 | 1.4267 | 65.35 | 8 | 187.3 | 0.6 | 28.7 | 1.5 |
| 9 3 1 | 1.4247 | 65.46 | 8 | 350.1 | 2.1 | 53.8 | 5.4 |
| 8 6 0 | 1.4245 | 65.47 | 4 | 443.9 | 1.7 | 56.8 | 3.0 |
| 4 4 8 | 1.4187 | 65.77 | 8 | 215.6 | 0.8 | 46.8 | 4.1 |
| 5 5 7 | 1.4151 | 65.96 | 8 | 207.7 | 0.7 | 33.5 | 2.1 |
| 7 5 5 | 1.4093 | 66.27 | 8 | 192.4 | 0.6 | 30.5 | 1.7 |
| 2 6 8 | 1.4082 | 66.33 | 8 | 179.4 | 0.5 | 40.6 | 3.0 |
| 8 4 4 | 1.4071 | 66.38 | 8 | 245.5 | 1.0 | 52.2 | 5.0 |
| 1 11 3 | 1.4055 | 66.47 | 8 | 485.1 | 3.8 | 75.8 | 10.5 |
| 3 11 1 | 1.4037 | 66.57 | 8 | 489.8 | 3.9 | 75.8 | 10.5 |
| 8 6 2 | 1.3941 | 67.08 | 8 | 167.7 | 0.5 | 39.2 | 2.8 |
| 2 4 9 | 1.3841 | 67.63 | 8 | 120.3 | 0.2 | 31.4 | 1.8 |
| 6 6 6 | 1.3717 | 68.33 | 8 | 514.2 | 4.1 | 70.0 | 8.6 |
| 0 12 0 | 1.3639 | 68.77 | 2 | 468.3 | 0.8 | 95.9 | 4.0 |
| 1 5 9 | 1.3624 | 68.86 | 8 | 165.5 | 0.4 | 28.2 | 1.4 |
| 8 6 3 | 1.3587 | 69.07 | 8 | 115.6 | 0.2 | 29.0 | 1.5 |

### Limits

As a test, six supercells were drawn from the harmonic phonons' own distribution of displacements, with zero-point motion. This is the rms force that the harmonic constants miss in them, as a share of the whole, at the first of 100, 300 and 600 K where it passes 40%. A large share need not shift an element's mean frequency much.

| T (K) | All atoms of S27 | Mg | Rb | I | Hg | Tl |
| --- | --- | --- | --- | --- | --- | --- |
| 300 | 50% | 34% | 75% | 51% | 39% | 58% |

Texture, absorption, anomalous scattering and diffuse scattering are left out. Neutrons are strongly absorbed by natural Hg, and that absorption is left out. With the force constants interpolated between the supercell's own wave vectors, S27 has imaginary modes down to 0.13i THz, which are left out of any sum that meets them. At q = (0, 0, −1/3) in the conventional cell's reciprocal axes, interpolation gives 0.13i THz, and a supercell that holds that wave vector gives 0.26 THz. So that mode is an artefact of the interpolation. In S27 50% of the rms force at 300 K isn't harmonic, so its values at that temperature and above are rough. No separate long-range electric term is added to the phonons, so the splitting of longitudinal from transverse optical modes is missing at Γ and rough near it.



Further known sources of error: the form of the fit or interpolation.

## Local structure and the atoms' vibrations of polymorph S27

The phonons here are calculated in the learned interatomic potential that was used for the structure search.

Total scattering and X-ray absorption fine structure see distances between atoms, blurred by vibration. Neighbours tend to move together, so the blur is less than their separate motions would give. For two atoms joined by the unit vector d, the mean square relative displacement is σ² = d·U₁·d + d·U₂·d − 2⟨(d·u₁)(d·u₂)⟩, where U is an atom's own mean square displacement and the last term is summed over all the phonons with their phases.

### Polymorph S27

The phonons are the learned potential's, from a supercell of 144 atoms and a mesh of 8×8×6 wave vectors. Distances are those of its static structure, with no thermal expansion.

#### Near contacts

Each row is a set of contacts that symmetry makes equal, in the first shell of its two elements. Two elements are listed if their shortest distance is within 1.25 times the larger of their nearest-neighbour distances. A shell ends at the widest gap in their distances that begins within 1.35 times the shortest. σ² is in Å². The last column is the share of the two atoms' separate motion at 300 K that their moving together removes.

| Pair | Length (Å) | In the primitive cell | σ² at 20 K | σ² at 100 K | σ² at 200 K | σ² at 300 K | σ² at 450 K | σ² at 600 K | Correlation |
| --- | --- | --- | --- | --- | --- | --- | --- | --- | --- |
| Rb–Mg | 4.621 | 4 | 0.0076 | 0.0161 | 0.0295 | 0.0434 | 0.0645 | 0.0858 | 35% |
| Rb–Mg | 4.768 | 4 | 0.0084 | 0.0194 | 0.0361 | 0.0533 | 0.0793 | 0.1055 | 31% |
| Mg–I | 2.682 | 4 | 0.0032 | 0.0035 | 0.0047 | 0.0063 | 0.0089 | 0.0116 | 87% |
| Mg–I | 2.694 | 4 | 0.0032 | 0.0036 | 0.0049 | 0.0066 | 0.0094 | 0.0122 | 87% |
| Mg–I | 2.723 | 4 | 0.0035 | 0.0039 | 0.0055 | 0.0075 | 0.0107 | 0.0140 | 87% |
| Mg–I | 2.735 | 4 | 0.0036 | 0.0041 | 0.0057 | 0.0079 | 0.0112 | 0.0147 | 86% |
| Rb–I | 3.797 | 4 | 0.0061 | 0.0161 | 0.0310 | 0.0462 | 0.0690 | 0.0919 | 51% |
| Rb–I | 3.836 | 4 | 0.0063 | 0.0167 | 0.0322 | 0.0479 | 0.0717 | 0.0955 | 39% |
| Rb–I | 3.848 | 4 | 0.0069 | 0.0193 | 0.0375 | 0.0559 | 0.0836 | 0.1113 | 47% |
| Rb–I | 3.887 | 4 | 0.0070 | 0.0200 | 0.0388 | 0.0579 | 0.0866 | 0.1154 | 34% |
| Rb–I | 3.981 | 2 | 0.0111 | 0.0394 | 0.0776 | 0.1161 | 0.1740 | 0.2319 | 7% |
| Rb–I | 4.182 | 2 | 0.0200 | 0.0832 | 0.1652 | 0.2475 | 0.3710 | 0.4946 | −28% |
| Hg–I | 2.708 | 2 | 0.0014 | 0.0020 | 0.0033 | 0.0047 | 0.0069 | 0.0091 | 90% |
| Hg–I | 3.510 | 4 | 0.0056 | 0.0175 | 0.0342 | 0.0511 | 0.0764 | 0.1018 | 33% |
| Hg–I | 3.538 | 4 | 0.0067 | 0.0228 | 0.0447 | 0.0669 | 0.1002 | 0.1335 | 30% |
| Tl–I | 3.406 | 4 | 0.0055 | 0.0181 | 0.0355 | 0.0530 | 0.0794 | 0.1058 | 45% |
| Tl–I | 3.426 | 4 | 0.0036 | 0.0093 | 0.0179 | 0.0266 | 0.0397 | 0.0529 | 55% |
| Tl–I | 3.447 | 4 | 0.0037 | 0.0099 | 0.0191 | 0.0284 | 0.0425 | 0.0566 | 51% |
| Tl–I | 3.491 | 4 | 0.0039 | 0.0107 | 0.0207 | 0.0308 | 0.0460 | 0.0613 | 51% |
| Tl–I | 3.496 | 4 | 0.0075 | 0.0278 | 0.0548 | 0.0820 | 0.1228 | 0.1637 | 30% |
| Tl–I | 3.504 | 4 | 0.0040 | 0.0112 | 0.0216 | 0.0323 | 0.0482 | 0.0643 | 49% |
| Tl–I | 3.563 | 4 | 0.0051 | 0.0159 | 0.0311 | 0.0464 | 0.0694 | 0.0925 | 41% |
| Tl–I | 3.604 | 4 | 0.0053 | 0.0163 | 0.0319 | 0.0476 | 0.0713 | 0.0950 | 39% |
| Tl–I | 3.605 | 4 | 0.0054 | 0.0170 | 0.0332 | 0.0496 | 0.0743 | 0.0990 | 37% |
| Tl–I | 3.620 | 4 | 0.0059 | 0.0191 | 0.0374 | 0.0558 | 0.0836 | 0.1114 | 34% |
| Tl–I | 3.625 | 4 | 0.0054 | 0.0169 | 0.0331 | 0.0494 | 0.0740 | 0.0986 | 33% |
| Tl–I | 3.649 | 4 | 0.0060 | 0.0198 | 0.0388 | 0.0579 | 0.0868 | 0.1156 | 36% |
| Tl–I | 3.684 | 4 | 0.0074 | 0.0266 | 0.0524 | 0.0784 | 0.1175 | 0.1566 | 29% |
| Tl–I | 3.691 | 4 | 0.0065 | 0.0222 | 0.0436 | 0.0652 | 0.0976 | 0.1301 | 26% |
| Tl–I | 3.715 | 4 | 0.0072 | 0.0254 | 0.0500 | 0.0748 | 0.1120 | 0.1493 | 22% |
| Tl–I | 3.740 | 4 | 0.0080 | 0.0290 | 0.0573 | 0.0857 | 0.1285 | 0.1712 | 19% |
| Hg–Hg | 2.573 | 1 | 0.0010 | 0.0012 | 0.0019 | 0.0027 | 0.0040 | 0.0052 | 94% |
| Tl–Tl | 3.733 | 2 | 0.0041 | 0.0127 | 0.0248 | 0.0371 | 0.0555 | 0.0740 | 44% |
| Tl–Tl | 3.747 | 2 | 0.0042 | 0.0130 | 0.0254 | 0.0380 | 0.0569 | 0.0758 | 47% |

Where a shell is narrow, a measurement sees its thermal σ² and the static variance of its lengths added together. By kind, and split at any gap of over 0.2 Å, these are:

| Pair | Contacts in the primitive cell | Mean length (Å) | Static variance (Å²) | Thermal σ² at 20 K (Å²) | At 300 K | Range of lengths (Å) | Range of σ² at 300 K |
| --- | --- | --- | --- | --- | --- | --- | --- |
| Rb–Mg | 8 | 4.694 | 0.0054 | 0.0080 | 0.0483 | 4.621 to 4.768 | 0.0434 to 0.0533 |
| Mg–I | 16 | 2.708 | 0.0005 | 0.0034 | 0.0070 | 2.682 to 2.735 | 0.0063 to 0.0079 |
| Rb–I from 3.80 Å | 18 | 3.857 | 0.0028 | 0.0071 | 0.0591 | 3.797 to 3.981 | 0.0462 to 0.1161 |
| Rb–I from 4.18 Å | 2 | 4.182 | 0.0000 | 0.0200 | 0.2475 | 4.182 to 4.182 | 0.2475 to 0.2475 |
| Hg–I from 2.71 Å | 2 | 2.708 | 0.0000 | 0.0014 | 0.0047 | 2.708 to 2.708 | 0.0047 to 0.0047 |
| Hg–I from 3.51 Å | 8 | 3.524 | 0.0002 | 0.0061 | 0.0590 | 3.510 to 3.538 | 0.0511 to 0.0669 |
| Tl–I | 64 | 3.579 | 0.0106 | 0.0057 | 0.0540 | 3.406 to 3.740 | 0.0266 to 0.0857 |
| Hg–Hg | 1 | 2.573 | 0.0000 | 0.0010 | 0.0027 | 2.573 to 2.573 | 0.0027 to 0.0027 |
| Tl–Tl | 4 | 3.740 | 0.0000 | 0.0041 | 0.0375 | 3.733 to 3.747 | 0.0371 to 0.0380 |

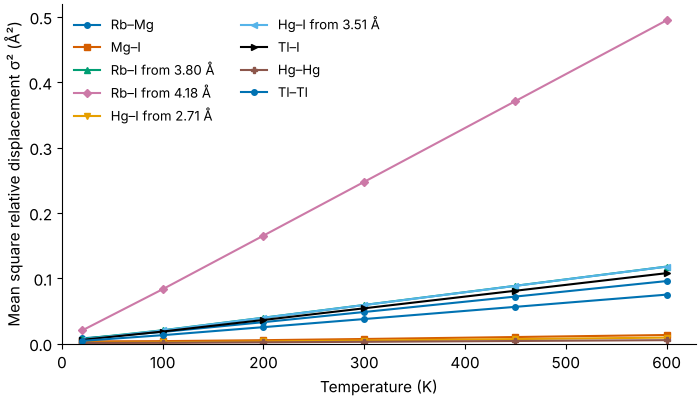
The mean σ² of each kind of near contact in S27. A stiff bond has a small value that rises slowly.

#### Pair distribution

Every pair within 13.5 Å adds a Gaussian of variance σ² at its distance. With ρᵢⱼ(r) the pairs of two elements per Å and per atom, each counted from both of its atoms, ρ the atoms per Å³ and w an element's weight, G(r) = Σ wᵢ·wⱼ·ρᵢⱼ(r)/(⟨w⟩²·r) − 4πr·ρ. Here ρ = 1/38.246. For X-rays w is taken as the atomic number, and for neutrons it is the natural element's scattering length in pymatgen's table. At 300 K, in 1/Å²:

| r (Å) | X-rays | neutrons |
| --- | --- | --- |
| 1.20 | −0.39 | −0.39 |
| 1.30 | −0.43 | −0.43 |
| 1.40 | −0.46 | −0.46 |
| 1.50 | −0.49 | −0.49 |
| 1.60 | −0.53 | −0.53 |
| 1.70 | −0.56 | −0.56 |
| 1.80 | −0.59 | −0.59 |
| 1.90 | −0.62 | −0.62 |
| 2.00 | −0.66 | −0.66 |
| 2.10 | −0.69 | −0.69 |
| 2.20 | −0.72 | −0.72 |
| 2.30 | −0.76 | −0.76 |
| 2.40 | −0.79 | −0.78 |
| 2.50 | −0.67 | −0.52 |
| 2.60 | −0.30 | 0.27 |
| 2.70 | −0.22 | 0.51 |
| 2.80 | −0.59 | −0.22 |
| 2.90 | −0.85 | −0.80 |
| 3.00 | −0.80 | −0.83 |
| 3.10 | −0.58 | −0.66 |
| 3.20 | −0.13 | −0.30 |
| 3.30 | 0.55 | 0.25 |
| 3.40 | 1.25 | 0.82 |
| 3.50 | 1.68 | 1.18 |
| 3.60 | 1.68 | 1.21 |
| 3.70 | 1.35 | 0.97 |
| 3.80 | 0.91 | 0.62 |
| 3.90 | 0.57 | 0.32 |
| 4.00 | 0.45 | 0.18 |
| 4.10 | 0.47 | 0.19 |
| 4.20 | 0.47 | 0.27 |
| 4.30 | 0.41 | 0.40 |
| 4.40 | 0.37 | 0.59 |
| 4.50 | 0.40 | 0.78 |
| 4.60 | 0.42 | 0.85 |
| 4.70 | 0.35 | 0.74 |
| 4.80 | 0.17 | 0.47 |
| 4.90 | −0.07 | 0.11 |
| 5.00 | −0.33 | −0.24 |
| 5.10 | −0.59 | −0.55 |
| 5.20 | −0.76 | −0.73 |
| 5.30 | −0.92 | −0.88 |
| 5.40 | −1.14 | −1.12 |
| 5.50 | −1.26 | −1.25 |
| 5.60 | −1.27 | −1.28 |
| 5.70 | −1.21 | −1.23 |
| 5.80 | −1.09 | −1.07 |
| 5.90 | −0.95 | −0.82 |
| 6.00 | −0.79 | −0.50 |
| 6.10 | −0.63 | −0.22 |
| 6.20 | −0.45 | −0.03 |
| 6.30 | −0.21 | 0.11 |
| 6.40 | 0.17 | 0.30 |
| 6.50 | 0.66 | 0.60 |
| 6.60 | 1.17 | 0.95 |
| 6.70 | 1.56 | 1.22 |
| 6.80 | 1.71 | 1.33 |
| 6.90 | 1.61 | 1.24 |
| 7.00 | 1.32 | 0.98 |
| 7.10 | 0.91 | 0.63 |
| 7.20 | 0.49 | 0.25 |
| 7.30 | 0.12 | −0.07 |
| 7.40 | −0.17 | −0.31 |
| 7.50 | −0.36 | −0.45 |
| 7.60 | −0.51 | −0.50 |
| 7.70 | −0.64 | −0.53 |
| 7.80 | −0.76 | −0.53 |
| 7.90 | −0.84 | −0.52 |
| 8.00 | −0.84 | −0.47 |

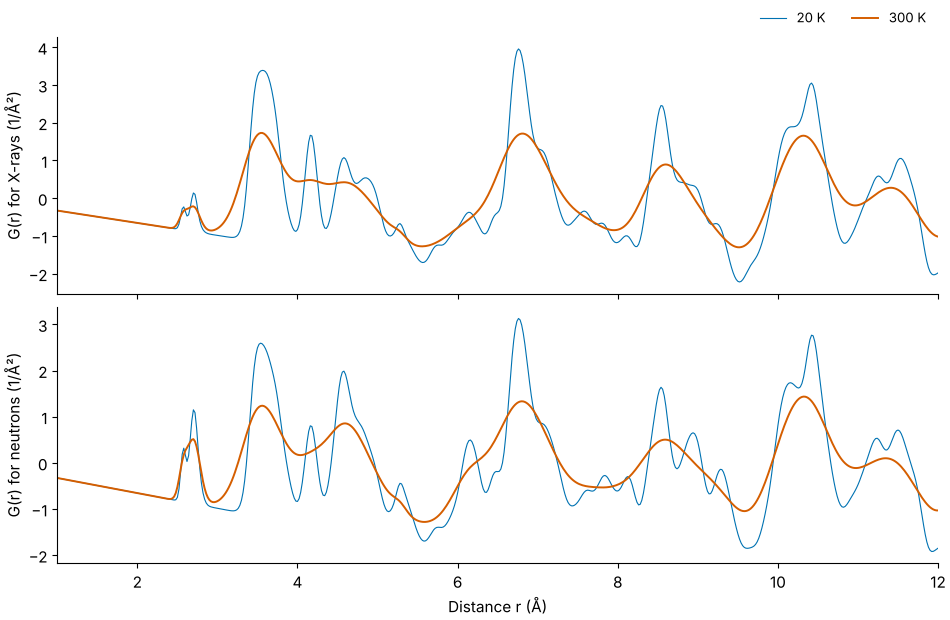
The reduced pair distribution function of S27 at 20 and 300 K, weighted for X-rays and for neutrons. The peaks' widths come from harmonic vibration alone, with no instrument's blur.

#### Kinetic energies and isotopes

An atom's kinetic energy K is half of its share of every mode's energy, and its mean force constant is its mass times its mean square angular frequency. K exceeds the classical 3kT/2 by an amount that, when hot, goes as the force constant over the mass, so among one element's sites the stiffest draws the heavy isotopes most. Modes too soft to count elsewhere are given their classical energy here. For a nominal isotope one unit heavier than the element's mean mass m, whether or not it has one, ln β = (K/kT − 3/2)/(m + 1), to first order in the mass. For the first site below at 300 K that is (43.161/25.852 − 1.5)/(24.30 + 1) = 6.70×10⁻³. Between two phases at equilibrium the difference of their 1000 ln β is the vibrational part of the fractionation, per thousand. In the heaviest elements the nucleus's size matters more.

| Element | Atoms | Nearest neighbour (Å) | K at 20 K (meV) | K at 300 K | K at 600 K | Force constant (N/m) | 1000 ln β at 300 K | At 600 K |
| --- | --- | --- | --- | --- | --- | --- | --- | --- |
| Mg | 4 | 2.682 | 21.960 | 43.161 | 79.791 | 87 | 6.70 | 1.71 |
| Rb | 1 | 3.797 | 5.359 | 39.022 | 77.678 | 17 | 0.11 | 0.03 |
| Rb | 1 | 3.836 | 5.117 | 38.992 | 77.663 | 15 | 0.10 | 0.02 |
| I | 4 | 2.682 | 5.982 | 39.194 | 77.766 | 42 | 0.13 | 0.03 |
| I | 4 | 2.694 | 6.010 | 39.193 | 77.765 | 42 | 0.13 | 0.03 |
| I | 4 | 2.723 | 6.223 | 39.195 | 77.766 | 42 | 0.13 | 0.03 |
| I | 4 | 2.735 | 6.167 | 39.186 | 77.762 | 41 | 0.12 | 0.03 |
| I | 2 | 3.406 | 5.691 | 39.057 | 77.696 | 28 | 0.08 | 0.02 |
| I | 2 | 2.708 | 7.462 | 39.341 | 77.839 | 57 | 0.17 | 0.04 |
| Hg | 2 | 2.573 | 6.599 | 39.377 | 77.858 | 96 | 0.11 | 0.03 |
| Tl | 4 | 3.406 | 4.073 | 38.899 | 77.617 | 20 | 0.02 | 0.01 |
| Tl | 2 | 3.447 | 4.115 | 38.903 | 77.618 | 20 | 0.02 | 0.01 |
| Tl | 2 | 3.491 | 3.986 | 38.891 | 77.613 | 18 | 0.02 | 0.01 |

### Limits

As a test, six supercells were drawn from the harmonic phonons' own distribution of displacements, with zero-point motion. This is the rms force that the harmonic constants miss in them, as a share of the whole, at the first of 100, 300 and 600 K where it passes 40%. A large share need not shift an element's mean frequency much.

| T (K) | All atoms of S27 | Mg | Rb | I | Hg | Tl |
| --- | --- | --- | --- | --- | --- | --- |
| 300 | 50% | 34% | 75% | 51% | 39% | 58% |

The motion is harmonic, so the peaks are symmetric. These values have no error bar of their own. With the force constants interpolated between the supercell's own wave vectors, S27 has imaginary modes down to 0.13i THz, which are left out of any sum that meets them. At q = (0, 0, −1/3) in the conventional cell's reciprocal axes, interpolation gives 0.13i THz, and a supercell that holds that wave vector gives 0.26 THz. So that mode is an artefact of the interpolation. In S27 50% of the rms force at 300 K isn't harmonic, so its values at that temperature and above are rough. No separate long-range electric term is added to the phonons, so the splitting of longitudinal from transverse optical modes is missing at Γ and rough near it. Neutrons are strongly absorbed by natural Hg, and that absorption is left out.

## Optical properties of RbMg2Tl4HgI10 in polymorph S27

It is one ordered structure, in space group C222.

#### Set-up

The cell has 36 atoms, and these vectors in Å, which fix the axes x, y and z and all fractional coordinates: a₁ = (6.5347, -8.1751, 0.0000); a₂ = (6.5347, 8.1751, 0.0000); a₃ = (0.0000, 0.0000, 13.2836). The ground state is that of r²SCAN+rVV10 in VASP, at 600 eV on a 2×2×2 mesh, with 326 valence electrons.

```
       N       E                     dE             d eps       ncg     rms          rms(c)
DAV:   1    -0.108677517169E+04   -0.10868E+04   -0.17808E-04  3705   0.310E-02    0.899E-02
DAV:   2    -0.108677517232E+04   -0.63215E-06   -0.70537E-06  1965   0.154E-02    0.849E-02
DAV:   3    -0.108677517489E+04   -0.25641E-05   -0.78693E-06  2130   0.174E-02    0.780E-03
DAV:   4    -0.108677517443E+04    0.45652E-06   -0.30639E-06  1635   0.141E-02    0.520E-03
DAV:   5    -0.108677517376E+04    0.67083E-06   -0.25904E-06  1650   0.100E-02
   1 F= -.10867752E+04 E0= -.10867752E+04  d E =-.492260E-40
```

Its density was then held while many empty bands were found on other meshes. ε₂ is the sum of the squared dipoles of all the vertical transitions at each energy, integrated by tetrahedra, and ε₁ follows from it by the Kramers–Kronig relation. This treats electrons and holes as independent, so it has no excitons, no local fields and no transitions that need a phonon. These are the optical run's main settings.

```
ENCUT = 600
NBANDS = 552
ISMEAR = -5
SIGMA = 0.03
METAGGA = R2SCAN
LUSE_VDW = True
BPARAM = 11.95
CPARAM = 0.0093
ICHARG = 11
LOPTICS = True
OMEGAMAX = 120
NEDOS = 12001
CSHIFT = 1e-06
```

#### Convergence

On the 2×2×2 mesh VASP's real part begins with the static tensor:

```
  frequency dependent      REAL DIELECTRIC FUNCTION (independent particle, no local field effects) density-density
     E(ev)        X           Y           Z          XY          YZ          ZX
    0.000000    4.959517    5.258190    4.906325    0.000000    0.000000    0.000000
```

On the 3×3×2 mesh VASP's real part begins with the static tensor:

```
  frequency dependent      REAL DIELECTRIC FUNCTION (independent particle, no local field effects) density-density
     E(ev)        X           Y           Z          XY          YZ          ZX
    0.000000    4.958038    5.239346    4.914293    0.000000    0.000000    0.000000
```

| Mesh | Distinct points | Bands | Complete to (eV) | Least direct gap (eV) | ε₁(0) along x | Along y | Along z | Mean |
| --- | --- | --- | --- | --- | --- | --- | --- | --- |
| 2×2×2 | 6 | 570 | 24.09 | 2.645 | 4.960 | 5.258 | 4.906 | 5.041 |
| 3×3×2 | 8 | 600 | 25.07 | 2.725 | 4.958 | 5.239 | 4.914 | 5.037 |

A run is complete up to its top band's lowest level, measured from the valence top. VASP rounds the number of bands up to suit its processors, so two meshes can have unlike numbers. The finer mesh is the one used from here on. As a check, the static limit was also summed directly from the dipoles at the mesh's points, as ε = 1 + (8π e²/V) Σ w r²/ΔE, where r² is the squared dipole as a mean over x, y and z, with e² = 14.400 eV Å, V = 1419.27 Å³ and w each point's weight with its spins. That gives 5.034, against 5.037 from VASP. Up to 22 eV, where both runs are complete, this sum is 4.999 on the coarser mesh and 4.982 on the finer. The table shows how this sum and the oscillator strengths build up with the transitions' energy.

| Up to (eV) | ε₁(0) so far | Electrons' worth of strength |
| --- | --- | --- |
| 3 | 1.063 | 0.54 |
| 4 | 1.435 | 5.57 |
| 5 | 2.494 | 27.86 |
| 6 | 3.260 | 51.53 |
| 7 | 3.713 | 71.11 |
| 8 | 4.058 | 90.97 |
| 9 | 4.331 | 111.21 |
| 10 | 4.530 | 129.63 |
| 12 | 4.721 | 152.78 |
| 14 | 4.819 | 169.69 |
| 16 | 4.892 | 186.34 |
| 18 | 4.936 | 199.43 |
| 20 | 4.964 | 209.83 |
| 22 | 4.982 | 217.77 |
| 24 | 4.995 | 224.73 |
| 26 | 5.005 | 230.93 |
| 28 | 5.012 | 236.33 |
| 30 | 5.019 | 242.49 |
| all | 5.034 | 260.67 |

A complete set of bands would give about the cell's 326 electrons, so 65 are missing, all in transitions above 25.07 eV. One electron's strength at the energy ΔE adds (4π e² ħ²/mV)/ΔE² = 0.97 eV²/ΔE² to the static permittivity. So the permittivity here is too low, by at most 65 × 0.97/25.07² = 0.10, and by less as far as those transitions lie higher.

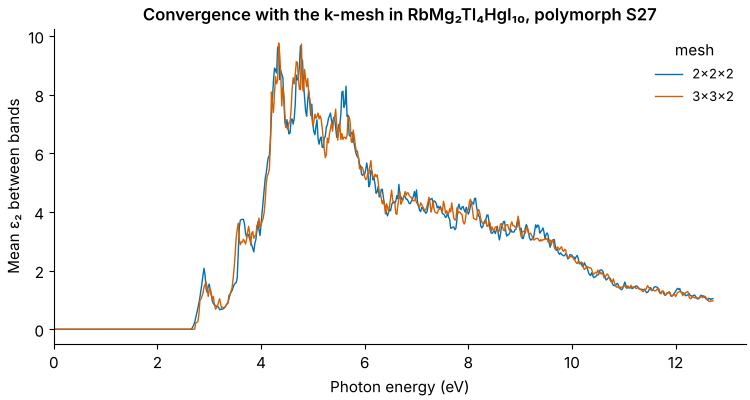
The mean ε₂ of transitions between bands on each k-mesh, as calculated, with no shift and no further smoothing.

#### The gap

The band edges were sought on the finer mesh and in a further run at the held density, at Γ and at the band edges' own points. These are VASP's levels in eV round the gap, where the edges and the least direct gap lie.

```
 k-point     2 :      -0.3333    0.3333    0.5000
  band No.  band energies     occupation
    162       1.1189      2.00000
    163       1.1892      2.00000
    164       3.9279      0.00000
    165       4.4772      0.00000
 k-point     1 :      -0.3333    0.3333    0.0000
  band No.  band energies     occupation
    162       1.0978      2.00000
    163       1.1804      2.00000
    164       3.9054      0.00000
    165       4.4925      0.00000
```

So r²SCAN+rVV10 has the valence top at (-0.333, 0.333, 0.5) and the conduction bottom at (-0.333, 0.333, 0), and its gap is 3.9054 − 1.1892 = 2.716 eV. The least direct gap is 2.725 eV, at (-0.333, 0.333, 0).

A semilocal functional tends to make gaps too narrow, so the levels were calculated again in the hybrid HSE06. A gap needs fewer k-points than a spectrum does. It was run at 500 eV on a 2×2×2 mesh, with the band edges' own points added at no weight where the mesh lacks them. r²SCAN was run first with the same settings and no rVV10, to give the starting orbitals and a gap to compare with.

```
 k-point     3 :       0.5000    0.5000    0.0000
  band No.  band energies     occupation
    162       1.1546      2.00000
    163       1.2128      2.00000
    164       3.8679      0.00000
    165       4.5578      0.00000
```

Its gap is 3.8679 − 1.2128 = 2.655 eV, and its least direct gap among these few points 2.655 eV. The hybrid then took these settings and cycles.

```
ENCUT = 500
NBANDS = 195
GGA = PE
LHFCALC = True
HFSCREEN = 0.20787
PRECFOCK = Fast
```

```
       N       E                     dE             d eps       ncg     rms          rms(c)
DAV:   1    -0.106974799634E+03   -0.10697E+03   -0.60634E+00  3780   0.794E+00    0.836E+00
DAV:   2    -0.107028010267E+03   -0.53211E-01   -0.32221E-01  5310   0.215E+00    0.611E+00
DAV:   3    -0.107024317607E+03    0.36927E-02   -0.30507E-02  5580   0.583E-01    0.481E+00
DAV:   4    -0.107021037191E+03    0.32804E-02   -0.41847E-03  3435   0.266E-01    0.361E+00
DAV:   5    -0.107019477737E+03    0.15595E-02   -0.13161E-03  2250   0.171E-01    0.269E+00
DAV:   6    -0.107018744336E+03    0.73340E-03   -0.91139E-04  2130   0.173E-01    0.201E+00
DAV:   7    -0.107018409972E+03    0.33436E-03   -0.91742E-04  2040   0.146E-01
   1 F= -.10701841E+03 E0= -.10701841E+03  d E =-.377236-126
```

These are its levels at every point that was run.

```
 k-point     1 :       0.0000    0.0000    0.0000
  band No.  band energies     occupation
    162       0.7679      2.00000
    163       0.8643      2.00000
    164       4.3457      0.00000
    165       4.3467      0.00000
 k-point     2 :       0.5000    0.0000    0.0000
  band No.  band energies     occupation
    162       0.7141      2.00000
    163       0.7819      2.00000
    164       4.2841      0.00000
    165       4.6924      0.00000
 k-point     3 :       0.5000    0.5000    0.0000
  band No.  band energies     occupation
    162       0.7963      2.00000
    163       0.9322      2.00000
    164       4.1382      0.00000
    165       4.6118      0.00000
 k-point     4 :       0.0000    0.0000    0.5000
  band No.  band energies     occupation
    162       0.7034      2.00000
    163       0.8605      2.00000
    164       4.4135      0.00000
    165       4.6637      0.00000
 k-point     5 :       0.5000    0.0000    0.5000
  band No.  band energies     occupation
    162       0.7188      2.00000
    163       0.8718      2.00000
    164       4.2695      0.00000
    165       4.9132      0.00000
 k-point     6 :       0.5000    0.5000    0.5000
  band No.  band energies     occupation
    162       0.8955      2.00000
    163       0.9275      2.00000
    164       4.1694      0.00000
    165       4.5440      0.00000
 k-point     7 :      -0.3333    0.3333    0.5000
  band No.  band energies     occupation
    162       0.8547      2.00000
    163       0.9177      2.00000
    164       4.2280      0.00000
    165       4.5670      0.00000
 k-point     8 :      -0.3333    0.3333    0.0000
  band No.  band energies     occupation
    162       0.7476      2.00000
    163       0.9069      2.00000
    164       4.2015      0.00000
    165       4.5812      0.00000
```

The valence top lies at (0.5, 0.5, 0) and the conduction bottom at (0.5, 0.5, 0), so the gap is 4.1382 − 0.9322 = 3.206 eV. Among these points the least direct gap is 3.206 eV, at (0.5, 0.5, 0). At the same settings the hybrid thus changes the gap by +0.551 eV. Those settings, with no rVV10, a lower cutoff and fewer points, take the gap from r²SCAN+rVV10's 2.716 to 2.655 eV, which no error bar here covers. Against the gap of the spectrum's own bands, HSE06's lies 3.2060 − 2.7162 = 0.4898 eV higher. Moving all their empty levels up by that puts their least direct gap at 2.725 + 0.490 = 3.21 eV.

For an error bar both were run again on a 1×1×1 mesh. First r²SCAN, then HSE06:

```
 k-point     2 :      -0.3333    0.3333    0.5000
  band No.  band energies     occupation
    162       1.1362      2.00000
    163       1.2234      2.00000
    164       3.9512      0.00000
    165       4.5235      0.00000
 k-point     3 :      -0.3333    0.3333    0.0000
  band No.  band energies     occupation
    162       1.1260      2.00000
    163       1.2157      2.00000
    164       3.9302      0.00000
    165       4.5335      0.00000
```

```
 k-point     2 :      -0.3333    0.3333    0.5000
  band No.  band energies     occupation
    162       0.8656      2.00000
    163       0.9345      2.00000
    164       4.2222      0.00000
    165       4.5672      0.00000
 k-point     3 :      -0.3333    0.3333    0.0000
  band No.  band energies     occupation
    162       0.7659      2.00000
    163       0.9244      2.00000
    164       4.1961      0.00000
    165       4.5758      0.00000
```

Here the gaps are 3.9302 − 1.2234 = 2.707 eV and 4.1961 − 0.9345 = 3.262 eV, so the hybrid's change is +0.555 eV. HSE06's gaps on the two meshes differ by |3.2060 − 3.2616| = 0.0556 eV.

Heavy atoms' orbitals make up part of the band edges, so r²SCAN was also run with spinors and spin–orbit coupling, self-consistently on a 1×1×1 mesh with the band edges' own points added. These are the edges without the coupling, and then with it, where each level holds one electron.

```
 k-point     2 :      -0.3333    0.3333    0.5000
  band No.  band energies     occupation
    162       1.0656      2.00000
    163       1.1528      2.00000
    164       3.8806      0.00000
    165       4.4529      0.00000
 k-point     3 :      -0.3333    0.3333    0.0000
  band No.  band energies     occupation
    162       1.0555      2.00000
    163       1.1450      2.00000
    164       3.8595      0.00000
    165       4.4628      0.00000
```

```
 k-point     2 :      -0.3333    0.3333    0.5000
  band No.  band energies     occupation
    323       1.2185      1.00000
    324       1.2320      1.00000
    325       1.3269      1.00000
    326       1.3392      1.00000
    327       3.8618      0.00000
    328       3.8748      0.00000
    329       4.2078      0.00000
    330       4.2389      0.00000
 k-point     3 :      -0.3333    0.3333    0.0000
  band No.  band energies     occupation
    323       1.1871      1.00000
    324       1.1901      1.00000
    325       1.3193      1.00000
    326       1.3202      1.00000
    327       3.8305      0.00000
    328       3.8621      0.00000
    329       4.1984      0.00000
    330       4.2004      0.00000
```

The gap goes from 3.8595 − 1.1528 = 2.707 eV to 3.8305 − 1.3392 = 2.491 eV, a change of -0.215 eV. Added to HSE06's gap, that gives 2.99 eV. The spectrum below leaves the coupling out.

#### Which transitions are allowed

A transition's oscillator strength along an axis is f = ΔE |r|² / (ħ²/2m), with r the dipole between its two states, read from VASP's file WAVEDER. It is added up over degenerate levels, for one spin. ħ²/2m is 3.810 eV Å². Here and below, physical constants are CODATA's. V1 is the highest filled band and C1 the lowest empty one. Here a transition counts as allowed if f reaches 0.05 along some axis, as forbidden if it stays under 0.001, and as weak in between. These are the lowest at the points of the further run, among those from at most the 11 highest filled bands to at most the 7 lowest empty ones, with r²SCAN+rVV10's own energies.

At (-0.333, 0.333, 0):

| ΔE (eV) | From | To | r² along x, y, z (Å²) | f along x | f along y | f along z | Kind |
| --- | --- | --- | --- | --- | --- | --- | --- |
| 2.725 | V1 (I p 77% and Tl s 21%) | C1 (Hg s 47% and I p 34%) | 0.0162, 0.0000, 0.0042 | 0.0116 | 0.0000 | 0.0030 | weak |
| 2.808 | V2 (I p 97%) | C1 (Hg s 47% and I p 34%) | 0.0000, 0.0037, 0.0000 | 0.0000 | 0.0027 | 0.0000 | weak |
| 2.946 | V3 (I p 83% and Tl s 13%) | C1 (Hg s 47% and I p 34%) | 0.0000, 0.0840, 0.0000 | 0.0000 | 0.0649 | 0.0000 | allowed |
| 2.958 | V4 (I p 84% and Tl s 13%) | C1 (Hg s 47% and I p 34%) | 0.0017, 0.0000, 0.0960 | 0.0013 | 0.0000 | 0.0746 | allowed |
| 2.973 | V5 (I p 83% and Tl s 13%) | C1 (Hg s 47% and I p 34%) | 0.0114, 0.0000, 0.0761 | 0.0089 | 0.0000 | 0.0594 | allowed |
| 2.991 | V6 (I p 71%, Hg s 11% and Tl s 10%) | C1 (Hg s 47% and I p 34%) | 0.0000, 0.8259, 0.0000 | 0.0000 | 0.6483 | 0.0000 | allowed |
| 3.066 | V7 (I p 95%) | C1 (Hg s 47% and I p 34%) | 0.2882, 0.0000, 0.0011 | 0.2320 | 0.0000 | 0.0009 | allowed |
| 3.113 | V8 (I p 96%) | C1 (Hg s 47% and I p 34%) | 0.0335, 0.0000, 0.0070 | 0.0274 | 0.0000 | 0.0057 | weak |
| 3.129 | V9 (I p 85% and Tl s 13%) | C1 (Hg s 47% and I p 34%) | 0.2207, 0.0000, 0.0005 | 0.1812 | 0.0000 | 0.0004 | allowed |
| 3.156 | V10 (I p 85%) | C1 (Hg s 47% and I p 34%) | 0.0000, 0.7834, 0.0000 | 0.0000 | 0.6489 | 0.0000 | allowed |
| 3.180 | V11 (I p 90%) | C1 (Hg s 47% and I p 34%) | 0.0000, 0.9648, 0.0000 | 0.0000 | 0.8052 | 0.0000 | allowed |
| 3.312 | V1 (I p 77% and Tl s 21%) | C2 (Tl p 56%, I p 18% and I s 10%) | 0.0000, 0.0000, 0.0004 | 0.0000 | 0.0000 | 0.0003 | forbidden |

At (-0.333, 0.333, 0.5):

| ΔE (eV) | From | To | r² along x, y, z (Å²) | f along x | f along y | f along z | Kind |
| --- | --- | --- | --- | --- | --- | --- | --- |
| 2.739 | V1 (I p 77% and Tl s 21%) | C1 (Hg s 47% and I p 35%) | 0.0000, 0.0276, 0.0000 | 0.0000 | 0.0198 | 0.0000 | weak |
| 2.809 | V2 (I p 75%) | C1 (Hg s 47% and I p 35%) | 0.0000, 1.4623, 0.0000 | 0.0000 | 1.0781 | 0.0000 | allowed |
| 2.881 | V3 (I p 99%) | C1 (Hg s 47% and I p 35%) | 0.0116, 0.0000, 0.0299 | 0.0088 | 0.0000 | 0.0226 | weak |
| 2.890 | V4 (I p 80% and Tl s 17%) | C1 (Hg s 47% and I p 35%) | 0.0000, 0.1251, 0.0000 | 0.0000 | 0.0949 | 0.0000 | allowed |
| 3.010 | V5 (I p 76% and Tl s 22%) | C1 (Hg s 47% and I p 35%) | 0.0129, 0.0000, 0.0466 | 0.0102 | 0.0000 | 0.0368 | weak |
| 3.082 | V6 (I p 93%) | C1 (Hg s 47% and I p 35%) | 0.0000, 0.0496, 0.0000 | 0.0000 | 0.0401 | 0.0000 | weak |
| 3.095 | V7 (I p 97%) | C1 (Hg s 47% and I p 35%) | 0.0000, 0.0000, 0.0083 | 0.0000 | 0.0000 | 0.0067 | weak |
| 3.136 | V8 (I p 98%) | C1 (Hg s 47% and I p 35%) | 0.2516, 0.0000, 0.0033 | 0.2071 | 0.0000 | 0.0027 | allowed |
| 3.153 | V9 (I p 89%) | C1 (Hg s 47% and I p 35%) | 0.0000, 0.0119, 0.0000 | 0.0000 | 0.0098 | 0.0000 | weak |
| 3.211 | V10 (I p 89%) | C1 (Hg s 47% and I p 35%) | 0.0000, 0.2216, 0.0000 | 0.0000 | 0.1868 | 0.0000 | allowed |
| 3.219 | V11 (I p 96%) | C1 (Hg s 47% and I p 35%) | 0.1575, 0.0000, 0.0038 | 0.1331 | 0.0000 | 0.0032 | allowed |
| 3.288 | V1 (I p 77% and Tl s 21%) | C2 (Tl p 59%, I p 13% and I s 10%) | 0.0044, 0.0000, 0.1171 | 0.0038 | 0.0000 | 0.1010 | allowed |

At Γ:

| ΔE (eV) | From | To | r² along x, y, z (Å²) | f along x | f along y | f along z | Kind |
| --- | --- | --- | --- | --- | --- | --- | --- |
| 2.897 | V1 (I p 79% and Tl s 18%) | C1 (Hg s 46% and I p 35%) | 0.1205, 0.0000, 0.0000 | 0.0916 | 0.0000 | 0.0000 | allowed |
| 2.997 | V2 (I p 77% and Tl s 21%) | C1 (Hg s 46% and I p 35%) | 0.1777, 0.0000, 0.0000 | 0.1398 | 0.0000 | 0.0000 | allowed |
| 3.011 | V3 (I p 87%) | C1 (Hg s 46% and I p 35%) | 0.0000, 0.0000, 0.7990 | 0.0000 | 0.0000 | 0.6315 | allowed |
| 3.036 | V4 (I p 90%) | C1 (Hg s 46% and I p 35%) | 0.0000, 0.4459, 0.0000 | 0.0000 | 0.3552 | 0.0000 | allowed |
| 3.110 | V1 (I p 79% and Tl s 18%) | C2 (Tl p 65% and Mg s 13%) | 0.0000, 0.0000, 0.2867 | 0.0000 | 0.0000 | 0.2340 | allowed |
| 3.159 | V5 (I p 98%) | C1 (Hg s 46% and I p 35%) | 0.0000, 0.0000, 0.0000 | 0.0000 | 0.0000 | 0.0000 | forbidden |
| 3.210 | V2 (I p 77% and Tl s 21%) | C2 (Tl p 65% and Mg s 13%) | 0.0000, 0.0000, 0.1022 | 0.0000 | 0.0000 | 0.0861 | allowed |
| 3.224 | V3 (I p 87%) | C2 (Tl p 65% and Mg s 13%) | 0.0667, 0.0000, 0.0000 | 0.0565 | 0.0000 | 0.0000 | allowed |
| 3.247 | V6 (I p 75% and Hg s 10%) | C1 (Hg s 46% and I p 35%) | 0.0000, 0.3850, 0.0000 | 0.0000 | 0.3281 | 0.0000 | allowed |
| 3.248 | V4 (I p 90%) | C2 (Tl p 65% and Mg s 13%) | 0.0000, 0.0000, 0.0000 | 0.0000 | 0.0000 | 0.0000 | forbidden |
| 3.265 | V7 (I p 98%) | C1 (Hg s 46% and I p 35%) | 0.0000, 0.0000, 0.0000 | 0.0000 | 0.0000 | 0.0000 | forbidden |
| 3.268 | V8 (I p 88%) | C1 (Hg s 46% and I p 35%) | 0.0000, 0.0000, 0.0065 | 0.0000 | 0.0000 | 0.0055 | weak |

The lowest transition, at (-0.333, 0.333, 0), goes from I p 77% and Tl s 21% to Hg s 47% and I p 34%. It is weak, with f = 0.012 along x. The lowest allowed one at the points listed lies 0.084 eV higher, at (-0.333, 0.333, 0.5).

#### The spectrum

These are rows of VASP's imaginary part, every 0.1 eV and then every 0.5, on the 3×3×2 mesh, from just under the gap, before any shift.

```
  frequency dependent IMAGINARY DIELECTRIC FUNCTION (independent particle, no local field effects) density-density
     E(ev)      X         Y         Z        XY        YZ        ZX
    2.500000    0.000000    0.000000    0.000000    0.000000    0.000000    0.000000
    2.600000    0.000000    0.000000    0.000000    0.000000    0.000000    0.000000
    2.700000    0.000000    0.000000    0.000000    0.000000    0.000000    0.000000
    2.800000    0.100592    0.896006    0.007147    0.000000    0.000000    0.000000
    2.900000    0.691799    3.460437    0.199940    0.000000    0.000000    0.000000
    3.000000    0.260212    2.153401    1.747007    0.000000    0.000000    0.000000
    3.100000    0.675872    1.272999    0.255032    0.000000    0.000000    0.000000
    3.200000    0.592563    2.400720    0.128468    0.000000    0.000000    0.000000
    3.300000    0.327603    1.501151    0.388085    0.000000    0.000000    0.000000
    3.400000    0.720897    1.748061    0.806593    0.000000    0.000000    0.000000
    3.500000    1.671572    4.078285    1.694355    0.000000    0.000000    0.000000
    3.600000    2.317117    3.951438    2.327783    0.000000    0.000000    0.000000
    3.700000    2.672241    3.651316    2.343604    0.000000    0.000000    0.000000
    3.800000    2.555666    3.500499    2.491673    0.000000    0.000000    0.000000
    3.900000    3.168805    3.822175    2.484412    0.000000    0.000000    0.000000
    4.000000    3.886581    2.721918    4.136869    0.000000    0.000000    0.000000
    4.100000    6.443486    3.439115    5.241445    0.000000    0.000000    0.000000
    4.200000    5.529535    6.654957   13.396419    0.000000    0.000000    0.000000
    4.300000    9.898945    7.495598    7.247757    0.000000    0.000000    0.000000
    4.400000    9.820934    5.964854    6.378737    0.000000    0.000000    0.000000
    4.500000    7.747223    5.381720    7.333981    0.000000    0.000000    0.000000
    4.600000    7.972702    7.221252    9.634137    0.000000    0.000000    0.000000
    4.700000    8.482800    9.993789    8.648270    0.000000    0.000000    0.000000
    4.800000    6.704608    8.538282    7.499736    0.000000    0.000000    0.000000
    4.900000    8.070545    9.768272    8.348442    0.000000    0.000000    0.000000
    5.000000    5.846316    7.246190    7.820029    0.000000    0.000000    0.000000
    5.100000    7.167264    7.463109    7.557433    0.000000    0.000000    0.000000
    5.200000    6.655014    7.312961    5.824261    0.000000    0.000000    0.000000
    5.300000    6.505699    6.205899    6.150959    0.000000    0.000000    0.000000
    5.400000    7.094878    7.217195    7.379738    0.000000    0.000000    0.000000
    5.500000    6.498314    7.255615    6.933719    0.000000    0.000000    0.000000
    5.600000    6.363837    7.014516    5.584432    0.000000    0.000000    0.000000
    5.700000    6.849329    7.020971    7.519257    0.000000    0.000000    0.000000
    5.800000    7.053863    5.835751    6.703327    0.000000    0.000000    0.000000
    5.900000    5.249756    5.073687    6.123844    0.000000    0.000000    0.000000
    6.000000    5.013481    5.295879    5.428582    0.000000    0.000000    0.000000
    6.100000    5.006372    6.237867    5.522275    0.000000    0.000000    0.000000
    6.200000    4.900835    6.569055    4.544318    0.000000    0.000000    0.000000
    6.300000    4.446299    5.438373    4.137077    0.000000    0.000000    0.000000
    6.400000    3.914723    4.269943    3.348210    0.000000    0.000000    0.000000
    6.500000    4.416064    5.092961    3.698025    0.000000    0.000000    0.000000
    6.600000    3.479296    4.395050    3.992287    0.000000    0.000000    0.000000
    6.700000    3.288542    5.290540    3.868044    0.000000    0.000000    0.000000
    6.800000    3.678138    5.574904    4.275983    0.000000    0.000000    0.000000
    6.900000    4.741266    4.944188    3.778902    0.000000    0.000000    0.000000
    7.000000    4.112942    4.381553    4.230423    0.000000    0.000000    0.000000
    7.100000    3.503635    5.396499    3.921417    0.000000    0.000000    0.000000
    7.200000    4.026309    4.825425    3.737862    0.000000    0.000000    0.000000
    7.300000    4.279869    4.383344    3.655052    0.000000    0.000000    0.000000
    7.400000    4.158830    4.026178    3.688379    0.000000    0.000000    0.000000
    7.500000    3.560110    4.492464    3.473709    0.000000    0.000000    0.000000
    7.600000    3.863064    3.946321    4.111086    0.000000    0.000000    0.000000
    7.700000    4.222287    3.855560    3.702847    0.000000    0.000000    0.000000
    7.800000    4.278089    3.350955    3.963590    0.000000    0.000000    0.000000
    7.900000    3.700807    3.471034    3.766273    0.000000    0.000000    0.000000
    8.000000    4.326017    3.566542    4.400411    0.000000    0.000000    0.000000
    8.100000    3.722346    2.872933    4.631102    0.000000    0.000000    0.000000
    8.200000    4.083219    3.748548    4.378552    0.000000    0.000000    0.000000
    8.300000    3.441165    3.356613    4.167641    0.000000    0.000000    0.000000
    8.400000    3.550129    3.501613    4.072735    0.000000    0.000000    0.000000
    8.500000    3.912161    3.381239    3.148367    0.000000    0.000000    0.000000
    8.600000    3.608448    3.429655    3.087402    0.000000    0.000000    0.000000
    8.700000    3.335908    3.167800    3.494381    0.000000    0.000000    0.000000
    8.800000    3.154727    3.317709    3.454846    0.000000    0.000000    0.000000
    8.900000    3.334799    3.847317    3.377133    0.000000    0.000000    0.000000
    9.000000    3.358599    3.761340    3.184365    0.000000    0.000000    0.000000
    9.100000    3.434222    3.003273    3.285885    0.000000    0.000000    0.000000
    9.200000    3.194727    3.069297    3.452583    0.000000    0.000000    0.000000
    9.300000    3.457316    2.732792    3.092466    0.000000    0.000000    0.000000
    9.400000    3.363210    2.719849    3.142491    0.000000    0.000000    0.000000
    9.500000    3.146814    2.945025    3.024646    0.000000    0.000000    0.000000
    9.600000    2.834719    3.018895    2.679375    0.000000    0.000000    0.000000
    9.700000    2.797014    2.561199    2.905946    0.000000    0.000000    0.000000
    9.800000    3.057190    2.342208    2.998910    0.000000    0.000000    0.000000
    9.900000    2.409018    2.293920    2.681507    0.000000    0.000000    0.000000
   10.000000    2.668350    2.174925    2.555455    0.000000    0.000000    0.000000
   10.100000    2.328965    1.948786    2.393760    0.000000    0.000000    0.000000
   10.200000    2.551850    1.994182    2.348533    0.000000    0.000000    0.000000
   10.300000    2.313900    2.019288    2.090688    0.000000    0.000000    0.000000
   10.400000    2.033217    1.947980    1.760801    0.000000    0.000000    0.000000
   10.500000    2.335409    1.987882    1.991251    0.000000    0.000000    0.000000
   10.600000    1.638721    2.113140    1.888631    0.000000    0.000000    0.000000
   10.700000    1.873159    1.720437    1.905071    0.000000    0.000000    0.000000
   10.800000    1.695299    1.915241    1.660305    0.000000    0.000000    0.000000
   10.900000    1.413832    1.372404    1.586464    0.000000    0.000000    0.000000
   11.000000    1.599976    1.389481    1.408260    0.000000    0.000000    0.000000
   11.100000    1.384182    1.551709    1.407196    0.000000    0.000000    0.000000
   11.200000    1.396481    1.430650    1.420049    0.000000    0.000000    0.000000
   11.300000    1.290158    1.510752    1.366720    0.000000    0.000000    0.000000
   11.400000    1.346035    1.509632    1.372556    0.000000    0.000000    0.000000
   11.500000    1.434510    1.469696    1.332035    0.000000    0.000000    0.000000
   11.600000    1.227022    1.348605    1.321651    0.000000    0.000000    0.000000
   11.700000    1.182999    1.160790    1.267926    0.000000    0.000000    0.000000
   11.800000    1.213443    0.937686    1.242919    0.000000    0.000000    0.000000
   11.900000    1.200622    1.070770    1.233022    0.000000    0.000000    0.000000
   12.000000    1.111193    1.049555    1.142532    0.000000    0.000000    0.000000
   12.100000    1.419829    1.182080    1.348770    0.000000    0.000000    0.000000
   12.200000    1.364300    0.981817    1.386182    0.000000    0.000000    0.000000
   12.300000    1.000607    0.992310    1.031806    0.000000    0.000000    0.000000
   12.400000    1.172925    1.041401    1.031907    0.000000    0.000000    0.000000
   12.500000    1.178678    1.008136    1.264683    0.000000    0.000000    0.000000
   12.600000    1.211515    0.877419    1.036399    0.000000    0.000000    0.000000
   12.700000    0.968359    0.863201    1.015498    0.000000    0.000000    0.000000
   13.000000    0.996227    0.989673    0.994437    0.000000    0.000000    0.000000
   13.500000    0.901627    0.787263    0.836597    0.000000    0.000000    0.000000
   14.000000    0.959667    0.912585    0.986068    0.000000    0.000000    0.000000
   14.500000    0.895752    0.973850    0.989577    0.000000    0.000000    0.000000
   15.000000    0.847794    0.945391    0.860874    0.000000    0.000000    0.000000
   15.500000    0.695999    0.717643    0.786535    0.000000    0.000000    0.000000
   16.000000    0.648728    0.715713    0.672862    0.000000    0.000000    0.000000
   16.500000    0.615938    0.492299    0.588670    0.000000    0.000000    0.000000
   17.000000    0.573085    0.494274    0.540069    0.000000    0.000000    0.000000
   17.500000    0.543512    0.553320    0.526293    0.000000    0.000000    0.000000
   18.000000    0.451852    0.426773    0.424559    0.000000    0.000000    0.000000
   18.500000    0.377123    0.414408    0.407859    0.000000    0.000000    0.000000
   19.000000    0.385349    0.421664    0.390987    0.000000    0.000000    0.000000
   19.500000    0.408615    0.385487    0.445629    0.000000    0.000000    0.000000
   20.000000    0.361066    0.283177    0.375387    0.000000    0.000000    0.000000
   20.500000    0.302681    0.286207    0.315595    0.000000    0.000000    0.000000
   21.000000    0.261709    0.280515    0.248701    0.000000    0.000000    0.000000
   21.500000    0.293539    0.277420    0.256932    0.000000    0.000000    0.000000
   22.000000    0.256507    0.260665    0.269748    0.000000    0.000000    0.000000
   22.500000    0.255099    0.260205    0.236983    0.000000    0.000000    0.000000
   23.000000    0.216076    0.227252    0.211390    0.000000    0.000000    0.000000
   23.500000    0.228087    0.226197    0.220490    0.000000    0.000000    0.000000
   24.000000    0.194334    0.192020    0.177192    0.000000    0.000000    0.000000
   24.500000    0.190245    0.267139    0.234766    0.000000    0.000000    0.000000
```

Every transition under 30 eV was moved up by the 0.490 eV that brings the gap to HSE06's, with its dipole kept, and ε₁ was found again. That takes the mean static permittivity from 5.04 to 4.72, with principal values from 4.61 to 4.90.

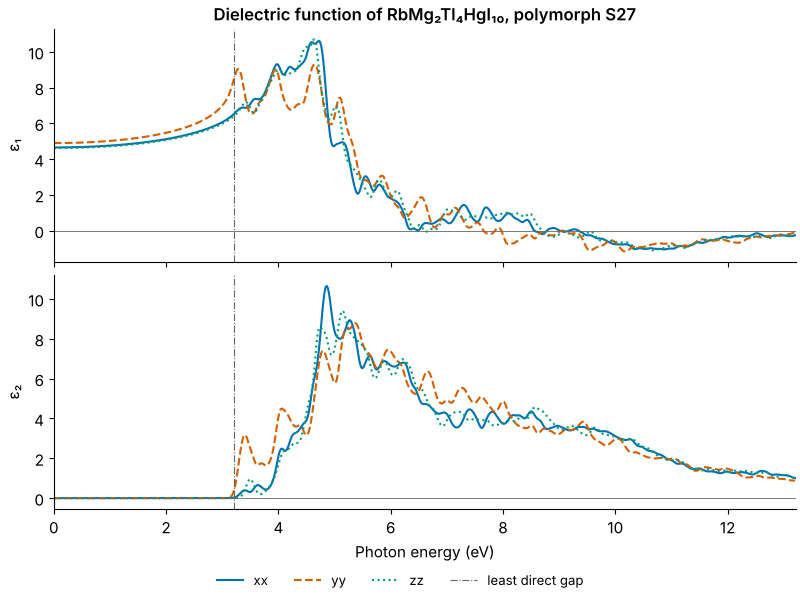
The real (top) and imaginary (bottom) diagonal parts of the dielectric tensor from independent transitions in r²SCAN+rVV10, moved up by 0.49 eV to HSE06's gap, smoothed by 0.05 eV.

The table gives the tensor that results, in the axes above, each value as a mean over 0.02 eV. The complex index is n + ik = √ε, the absorption coefficient is α = 4πk/λ, and the reflectance face on is |(√ε − 1)/(√ε + 1)|². In the table n, k and α are those of the mean of the tensor's diagonal, and R is the mean over its three principal polarisations.

| Energy (eV) | ε₁ xx | ε₁ yy | ε₁ zz | ε₂ xx | ε₂ yy | ε₂ zz | n | k | α (1/µm) | R (%) |
| --- | --- | --- | --- | --- | --- | --- | --- | --- | --- | --- |
| 0.0 | 4.65 | 4.90 | 4.61 | 0.00 | 0.00 | 0.00 | 2.173 | 0.000 | 0.00 | 13.7 |
| 0.5 | 4.68 | 4.93 | 4.64 | 0.00 | 0.00 | 0.00 | 2.179 | 0.000 | 0.00 | 13.7 |
| 1.0 | 4.76 | 5.02 | 4.71 | 0.00 | 0.00 | 0.00 | 2.198 | 0.000 | 0.00 | 14.0 |
| 1.5 | 4.90 | 5.19 | 4.85 | 0.00 | 0.00 | 0.00 | 2.231 | 0.000 | 0.00 | 14.5 |
| 2.0 | 5.12 | 5.47 | 5.07 | 0.00 | 0.00 | 0.00 | 2.285 | 0.000 | 0.00 | 15.3 |
| 2.3 | 5.31 | 5.72 | 5.25 | 0.00 | 0.00 | 0.00 | 2.330 | 0.000 | 0.00 | 15.9 |
| 2.4 | 5.38 | 5.83 | 5.33 | 0.00 | 0.00 | 0.00 | 2.348 | 0.000 | 0.00 | 16.2 |
| 2.5 | 5.47 | 5.95 | 5.41 | 0.00 | 0.00 | 0.00 | 2.368 | 0.000 | 0.00 | 16.5 |
| 2.6 | 5.56 | 6.09 | 5.50 | 0.00 | 0.00 | 0.00 | 2.391 | 0.000 | 0.00 | 16.8 |
| 2.7 | 5.66 | 6.25 | 5.60 | 0.00 | 0.00 | 0.00 | 2.416 | 0.000 | 0.00 | 17.2 |
| 2.8 | 5.78 | 6.44 | 5.71 | 0.00 | 0.00 | 0.00 | 2.444 | 0.000 | 0.00 | 17.6 |
| 2.9 | 5.91 | 6.67 | 5.84 | 0.00 | 0.00 | 0.00 | 2.478 | 0.000 | 0.00 | 18.0 |
| 3.0 | 6.06 | 6.97 | 5.98 | 0.00 | 0.00 | 0.00 | 2.518 | 0.000 | 0.00 | 18.6 |
| 3.1 | 6.25 | 7.42 | 6.16 | 0.00 | 0.00 | 0.00 | 2.571 | 0.000 | 0.00 | 19.3 |
| 3.2 | 6.49 | 8.41 | 6.38 | 0.00 | 0.00 | 0.00 | 2.663 | 0.000 | 0.00 | 20.5 |
| 3.3 | 6.84 | 9.70 | 6.69 | 0.14 | 2.06 | 0.01 | 2.786 | 0.132 | 4.42 | 22.2 |
| 3.4 | 6.80 | 7.77 | 7.30 | 0.57 | 3.59 | 0.31 | 2.715 | 0.274 | 9.46 | 22.1 |
| 3.5 | 6.99 | 6.81 | 6.80 | 0.19 | 2.37 | 1.52 | 2.633 | 0.258 | 9.14 | 20.8 |
| 3.6 | 7.43 | 6.46 | 6.60 | 0.71 | 1.32 | 0.24 | 2.617 | 0.145 | 5.30 | 20.2 |
| 3.7 | 7.36 | 7.03 | 7.35 | 0.57 | 2.13 | 0.14 | 2.698 | 0.176 | 6.59 | 21.5 |
| 3.8 | 8.02 | 7.82 | 7.98 | 0.36 | 1.53 | 0.43 | 2.821 | 0.137 | 5.27 | 22.9 |
| 3.9 | 8.85 | 8.76 | 8.50 | 0.81 | 1.96 | 0.92 | 2.958 | 0.208 | 8.21 | 24.7 |
| 4.0 | 9.78 | 9.19 | 9.11 | 2.47 | 4.34 | 1.75 | 3.094 | 0.461 | 18.68 | 27.2 |
| 4.1 | 8.32 | 7.54 | 8.63 | 2.18 | 4.17 | 2.44 | 2.902 | 0.505 | 21.00 | 25.2 |
| 4.2 | 9.43 | 6.81 | 8.76 | 2.76 | 3.84 | 2.33 | 2.931 | 0.508 | 21.62 | 25.5 |
| 4.3 | 9.07 | 6.97 | 8.87 | 3.06 | 3.41 | 2.76 | 2.929 | 0.525 | 22.90 | 25.5 |
| 4.4 | 9.36 | 7.22 | 9.73 | 3.42 | 4.04 | 2.66 | 3.014 | 0.560 | 24.95 | 26.7 |
| 4.5 | 9.42 | 7.71 | 10.41 | 3.76 | 2.75 | 4.35 | 3.086 | 0.586 | 26.74 | 27.4 |
| 4.6 | 10.88 | 9.53 | 9.88 | 6.13 | 4.02 | 5.15 | 3.271 | 0.779 | 36.33 | 30.5 |
| 4.7 | 10.96 | 9.17 | 9.13 | 6.29 | 6.61 | 10.79 | 3.339 | 1.183 | 56.33 | 34.1 |
| 4.8 | 10.19 | 6.85 | 7.75 | 10.23 | 7.53 | 7.54 | 3.168 | 1.331 | 64.77 | 33.6 |
| 4.9 | 5.87 | 6.14 | 5.71 | 10.88 | 6.23 | 6.73 | 2.812 | 1.413 | 70.17 | 31.7 |
| 5.0 | 4.93 | 6.12 | 6.98 | 7.79 | 5.32 | 7.40 | 2.749 | 1.243 | 63.01 | 29.6 |
| 5.1 | 4.61 | 8.15 | 6.65 | 7.81 | 7.68 | 9.69 | 2.921 | 1.437 | 74.26 | 33.2 |
| 5.2 | 4.56 | 5.61 | 3.63 | 8.48 | 9.47 | 8.49 | 2.696 | 1.634 | 86.14 | 34.0 |
| 5.3 | 2.32 | 5.38 | 3.76 | 7.73 | 8.87 | 7.92 | 2.535 | 1.613 | 86.62 | 33.1 |
| 5.4 | 1.61 | 3.79 | 3.13 | 7.81 | 9.05 | 8.03 | 2.410 | 1.722 | 94.22 | 34.1 |
| 5.5 | 3.25 | 2.93 | 2.45 | 6.07 | 7.33 | 7.62 | 2.286 | 1.533 | 85.46 | 30.4 |
| 5.6 | 2.94 | 2.76 | 2.04 | 6.98 | 7.27 | 7.56 | 2.269 | 1.603 | 90.96 | 31.6 |
| 5.7 | 1.59 | 2.11 | 2.26 | 6.49 | 6.74 | 5.73 | 2.075 | 1.523 | 87.97 | 29.5 |
| 5.8 | 2.75 | 3.04 | 3.14 | 6.67 | 6.43 | 6.43 | 2.251 | 1.446 | 84.99 | 28.9 |
| 5.9 | 2.26 | 3.22 | 2.25 | 6.92 | 7.40 | 7.23 | 2.259 | 1.591 | 95.11 | 31.3 |
| 6.0 | 1.93 | 2.15 | 1.73 | 6.60 | 7.78 | 6.33 | 2.134 | 1.618 | 98.39 | 31.3 |
| 6.1 | 1.68 | 1.29 | 2.36 | 6.60 | 7.05 | 6.00 | 2.069 | 1.583 | 97.84 | 30.6 |
| 6.2 | 0.92 | 0.80 | 1.40 | 6.90 | 7.10 | 7.45 | 2.033 | 1.758 | 110.50 | 33.9 |
| 6.3 | -0.40 | 0.82 | 1.04 | 6.77 | 5.69 | 6.77 | 1.859 | 1.724 | 110.06 | 33.3 |
| 6.4 | 0.40 | 1.20 | -0.15 | 5.35 | 5.15 | 5.90 | 1.728 | 1.582 | 102.60 | 30.6 |
| 6.5 | -0.26 | 1.79 | 0.44 | 4.84 | 5.17 | 5.44 | 1.710 | 1.506 | 99.23 | 29.4 |
| 6.6 | 0.59 | 1.80 | -0.12 | 5.02 | 6.34 | 5.59 | 1.797 | 1.573 | 105.20 | 30.6 |
| 6.7 | 0.35 | 0.53 | 0.45 | 4.77 | 6.47 | 4.49 | 1.689 | 1.552 | 105.41 | 29.8 |
| 6.8 | 0.46 | 0.02 | -0.01 | 4.37 | 5.19 | 4.09 | 1.535 | 1.482 | 102.17 | 28.8 |
| 6.9 | 0.86 | 0.73 | 0.46 | 4.29 | 4.49 | 3.55 | 1.558 | 1.319 | 92.27 | 24.8 |
| 7.0 | 0.48 | 1.00 | 1.47 | 4.43 | 5.37 | 4.06 | 1.689 | 1.367 | 96.98 | 25.8 |
| 7.1 | 0.46 | 1.15 | 1.08 | 3.46 | 4.35 | 3.99 | 1.571 | 1.253 | 90.14 | 23.3 |
| 7.2 | 1.06 | 1.11 | 0.72 | 3.40 | 5.51 | 4.03 | 1.641 | 1.314 | 95.90 | 24.3 |
| 7.3 | 1.64 | 0.55 | 0.43 | 3.97 | 5.58 | 4.29 | 1.668 | 1.382 | 102.27 | 26.1 |
| 7.4 | 0.96 | 0.06 | 0.81 | 4.61 | 4.88 | 3.87 | 1.597 | 1.393 | 104.48 | 26.4 |
| 7.5 | 0.55 | 0.31 | 0.71 | 4.21 | 4.54 | 4.15 | 1.558 | 1.380 | 104.91 | 26.2 |
| 7.6 | 0.41 | 0.41 | 0.79 | 3.34 | 5.45 | 3.86 | 1.547 | 1.362 | 104.92 | 25.6 |
| 7.7 | 1.55 | -0.10 | 0.90 | 4.14 | 4.74 | 3.87 | 1.598 | 1.330 | 103.77 | 25.2 |
| 7.8 | 1.23 | -0.20 | 0.61 | 4.68 | 4.45 | 3.63 | 1.555 | 1.368 | 108.11 | 26.2 |
| 7.9 | 0.51 | 0.37 | 0.91 | 4.14 | 4.16 | 3.72 | 1.524 | 1.315 | 105.26 | 24.7 |
| 8.0 | 0.66 | 0.16 | 0.89 | 3.66 | 5.23 | 3.66 | 1.547 | 1.352 | 109.64 | 25.3 |
| 8.1 | 1.03 | -0.76 | 1.03 | 3.88 | 3.79 | 4.15 | 1.483 | 1.329 | 109.10 | 26.1 |
| 8.2 | 0.47 | -1.00 | 0.88 | 4.16 | 3.72 | 3.86 | 1.420 | 1.378 | 114.52 | 27.6 |
| 8.3 | 0.54 | -0.50 | 0.94 | 4.31 | 3.59 | 4.04 | 1.470 | 1.354 | 113.90 | 26.5 |
| 8.4 | 0.62 | -0.34 | 0.54 | 3.70 | 3.47 | 3.71 | 1.398 | 1.298 | 110.49 | 25.1 |
| 8.5 | 0.41 | 0.03 | 1.02 | 4.46 | 3.75 | 4.42 | 1.537 | 1.370 | 118.01 | 26.3 |
| 8.6 | -0.01 | -0.51 | 0.15 | 3.81 | 2.89 | 4.62 | 1.352 | 1.396 | 121.70 | 28.1 |
| 8.7 | -0.51 | -0.06 | 0.09 | 3.91 | 3.70 | 4.47 | 1.391 | 1.447 | 127.64 | 28.9 |
| 8.8 | 0.23 | -0.25 | -0.29 | 3.50 | 3.44 | 3.89 | 1.324 | 1.363 | 121.57 | 27.1 |
| 8.9 | 0.20 | -0.41 | -0.34 | 3.56 | 3.48 | 3.88 | 1.316 | 1.383 | 124.79 | 27.7 |
| 9.0 | -0.09 | -0.01 | 0.00 | 3.68 | 3.27 | 3.35 | 1.303 | 1.317 | 120.14 | 25.9 |
| 9.1 | -0.09 | 0.19 | 0.12 | 3.58 | 3.62 | 3.25 | 1.334 | 1.307 | 120.55 | 25.4 |
| 9.2 | 0.11 | -0.05 | -0.07 | 3.41 | 3.35 | 3.59 | 1.313 | 1.314 | 122.55 | 25.8 |
| 9.3 | 0.28 | -0.04 | -0.38 | 3.49 | 3.41 | 3.49 | 1.307 | 1.325 | 124.86 | 26.2 |
| 9.4 | -0.03 | -0.37 | -0.39 | 3.44 | 3.76 | 3.26 | 1.271 | 1.371 | 130.67 | 27.8 |
| 9.5 | -0.43 | -1.22 | -0.17 | 3.18 | 3.55 | 3.04 | 1.163 | 1.400 | 134.78 | 29.8 |
| 9.6 | -0.27 | -1.07 | 0.12 | 3.46 | 3.06 | 3.55 | 1.219 | 1.376 | 133.89 | 29.1 |
| 9.7 | -0.40 | -0.89 | -0.66 | 3.32 | 2.99 | 3.43 | 1.153 | 1.407 | 138.32 | 30.4 |
| 9.8 | -0.49 | -0.84 | -0.38 | 3.41 | 2.66 | 3.23 | 1.135 | 1.363 | 135.43 | 29.5 |
| 9.9 | -0.71 | -0.47 | -0.57 | 3.29 | 2.77 | 3.05 | 1.120 | 1.356 | 136.01 | 29.2 |
| 10.0 | -0.83 | -0.60 | -0.67 | 3.13 | 3.05 | 3.08 | 1.110 | 1.389 | 140.83 | 30.4 |
| 10.1 | -0.76 | -1.01 | -0.58 | 2.87 | 3.07 | 2.93 | 1.066 | 1.385 | 141.81 | 31.1 |
| 10.2 | -0.68 | -1.20 | -0.55 | 2.85 | 2.48 | 3.00 | 1.020 | 1.361 | 140.69 | 31.6 |
| 10.3 | -1.04 | -0.92 | -0.83 | 3.04 | 2.22 | 3.00 | 0.993 | 1.385 | 144.60 | 32.8 |
| 10.4 | -0.96 | -1.02 | -1.11 | 2.51 | 2.26 | 2.67 | 0.909 | 1.363 | 143.68 | 34.0 |
| 10.5 | -1.09 | -0.90 | -0.94 | 2.58 | 2.23 | 2.56 | 0.913 | 1.346 | 143.25 | 33.2 |
| 10.6 | -0.96 | -0.73 | -1.02 | 2.35 | 2.04 | 2.45 | 0.879 | 1.296 | 139.26 | 32.5 |
| 10.7 | -1.12 | -0.82 | -1.19 | 2.37 | 1.96 | 2.24 | 0.831 | 1.316 | 142.71 | 34.5 |
| 10.8 | -0.99 | -0.73 | -0.98 | 2.24 | 2.05 | 2.07 | 0.838 | 1.266 | 138.56 | 32.7 |
| 10.9 | -1.12 | -0.76 | -0.91 | 1.95 | 1.95 | 1.79 | 0.769 | 1.234 | 136.34 | 33.9 |
| 11.0 | -1.06 | -0.65 | -0.84 | 2.05 | 1.97 | 1.89 | 0.804 | 1.224 | 136.43 | 32.3 |
| 11.1 | -0.94 | -1.01 | -0.81 | 1.61 | 1.97 | 1.85 | 0.747 | 1.214 | 136.56 | 34.1 |
| 11.2 | -0.92 | -0.87 | -1.06 | 1.84 | 1.68 | 1.89 | 0.737 | 1.222 | 138.67 | 34.6 |
| 11.3 | -0.91 | -0.91 | -0.91 | 1.63 | 1.79 | 1.55 | 0.700 | 1.183 | 135.49 | 34.8 |
| 11.4 | -0.69 | -0.76 | -0.73 | 1.41 | 1.29 | 1.53 | 0.655 | 1.075 | 124.25 | 32.8 |
| 11.5 | -0.68 | -0.46 | -0.67 | 1.59 | 1.44 | 1.40 | 0.704 | 1.050 | 122.35 | 29.7 |
| 11.6 | -0.67 | -0.52 | -0.47 | 1.37 | 1.55 | 1.37 | 0.700 | 1.021 | 120.04 | 28.9 |
| 11.7 | -0.50 | -0.57 | -0.59 | 1.40 | 1.50 | 1.42 | 0.702 | 1.024 | 121.39 | 28.8 |
| 11.8 | -0.50 | -0.61 | -0.50 | 1.31 | 1.45 | 1.35 | 0.684 | 1.002 | 119.85 | 28.7 |
| 11.9 | -0.38 | -0.44 | -0.36 | 1.22 | 1.47 | 1.37 | 0.713 | 0.949 | 114.47 | 25.7 |
| 12.0 | -0.45 | -0.61 | -0.44 | 1.38 | 1.45 | 1.31 | 0.696 | 0.991 | 120.54 | 27.8 |
| 12.1 | -0.35 | -0.64 | -0.25 | 1.21 | 1.35 | 1.38 | 0.693 | 0.946 | 115.97 | 26.4 |
| 12.2 | -0.30 | -0.72 | -0.35 | 1.22 | 1.16 | 1.29 | 0.652 | 0.939 | 116.07 | 28.0 |
| 12.3 | -0.36 | -0.55 | -0.25 | 1.24 | 0.97 | 1.32 | 0.653 | 0.902 | 112.43 | 27.0 |
| 12.4 | -0.37 | -0.47 | -0.37 | 1.16 | 1.06 | 1.28 | 0.646 | 0.905 | 113.77 | 26.9 |
| 12.5 | -0.08 | -0.30 | -0.34 | 1.19 | 1.07 | 1.19 | 0.684 | 0.842 | 106.63 | 23.0 |
| 12.6 | -0.24 | -0.49 | -0.33 | 1.39 | 1.10 | 1.28 | 0.690 | 0.911 | 116.32 | 25.5 |
| 12.7 | -0.37 | -0.25 | -0.32 | 1.36 | 1.04 | 1.39 | 0.702 | 0.899 | 115.74 | 24.3 |
| 12.8 | -0.21 | -0.29 | -0.37 | 1.12 | 1.05 | 1.08 | 0.644 | 0.841 | 109.07 | 24.5 |
| 12.9 | -0.32 | -0.27 | -0.20 | 1.18 | 1.00 | 1.06 | 0.651 | 0.830 | 108.47 | 23.7 |
| 13.0 | -0.27 | -0.26 | -0.22 | 1.16 | 0.96 | 1.19 | 0.664 | 0.831 | 109.48 | 23.3 |
| 13.1 | -0.35 | -0.23 | -0.35 | 1.18 | 0.88 | 1.03 | 0.619 | 0.832 | 110.42 | 25.3 |
| 13.2 | -0.23 | -0.07 | -0.27 | 1.01 | 0.90 | 1.00 | 0.631 | 0.766 | 102.50 | 22.2 |
| 13.5 | -0.15 | -0.14 | -0.15 | 0.98 | 0.98 | 1.00 | 0.652 | 0.756 | 103.46 | 21.0 |
| 14.0 | 0.16 | 0.10 | 0.15 | 0.90 | 0.78 | 0.84 | 0.701 | 0.598 | 84.89 | 13.8 |
| 14.5 | 0.00 | 0.27 | 0.04 | 0.94 | 0.94 | 1.00 | 0.731 | 0.655 | 96.24 | 14.8 |
| 15.0 | 0.06 | 0.15 | -0.04 | 0.90 | 0.99 | 0.97 | 0.711 | 0.671 | 101.94 | 15.9 |
| 15.5 | -0.07 | -0.36 | -0.20 | 0.86 | 0.86 | 0.79 | 0.570 | 0.732 | 115.03 | 24.1 |
| 16.0 | 0.04 | -0.01 | -0.07 | 0.72 | 0.74 | 0.77 | 0.604 | 0.616 | 99.96 | 18.2 |
| 16.5 | 0.10 | 0.01 | 0.12 | 0.62 | 0.69 | 0.67 | 0.608 | 0.544 | 90.92 | 15.6 |
| 17.0 | 0.14 | 0.16 | 0.18 | 0.63 | 0.50 | 0.58 | 0.614 | 0.464 | 79.90 | 12.9 |
| 17.5 | 0.12 | 0.16 | 0.21 | 0.57 | 0.52 | 0.58 | 0.610 | 0.459 | 81.38 | 13.0 |
| 18.0 | 0.17 | 0.20 | 0.18 | 0.55 | 0.55 | 0.52 | 0.613 | 0.440 | 80.27 | 12.3 |
| 18.5 | 0.14 | 0.18 | 0.15 | 0.46 | 0.44 | 0.42 | 0.560 | 0.394 | 73.88 | 13.5 |
| 19.0 | 0.29 | 0.27 | 0.27 | 0.39 | 0.44 | 0.41 | 0.623 | 0.332 | 63.86 | 9.2 |
| 19.5 | 0.25 | 0.22 | 0.26 | 0.37 | 0.41 | 0.38 | 0.593 | 0.328 | 64.84 | 10.3 |
| 20.0 | 0.31 | 0.29 | 0.29 | 0.42 | 0.37 | 0.43 | 0.633 | 0.322 | 65.18 | 8.6 |
| 20.5 | 0.30 | 0.34 | 0.29 | 0.37 | 0.30 | 0.37 | 0.624 | 0.279 | 58.02 | 8.1 |
| 21.0 | 0.32 | 0.32 | 0.29 | 0.29 | 0.29 | 0.30 | 0.607 | 0.242 | 51.50 | 8.1 |
| 21.5 | 0.39 | 0.38 | 0.41 | 0.27 | 0.28 | 0.26 | 0.659 | 0.203 | 44.17 | 5.7 |
| 22.0 | 0.42 | 0.40 | 0.40 | 0.30 | 0.27 | 0.26 | 0.671 | 0.205 | 45.77 | 5.3 |
| 22.5 | 0.46 | 0.45 | 0.45 | 0.27 | 0.28 | 0.28 | 0.701 | 0.195 | 44.49 | 4.3 |
| 23.0 | 0.45 | 0.45 | 0.44 | 0.25 | 0.26 | 0.24 | 0.694 | 0.182 | 42.49 | 4.4 |
| 23.5 | 0.48 | 0.47 | 0.47 | 0.21 | 0.22 | 0.21 | 0.705 | 0.153 | 36.41 | 3.8 |
| 24.0 | 0.47 | 0.49 | 0.49 | 0.24 | 0.23 | 0.22 | 0.714 | 0.161 | 39.05 | 3.6 |
| 24.5 | 0.52 | 0.54 | 0.53 | 0.19 | 0.20 | 0.18 | 0.739 | 0.128 | 31.87 | 2.8 |
| 25.0 | 0.52 | 0.50 | 0.50 | 0.18 | 0.22 | 0.22 | 0.727 | 0.142 | 36.03 | 3.2 |

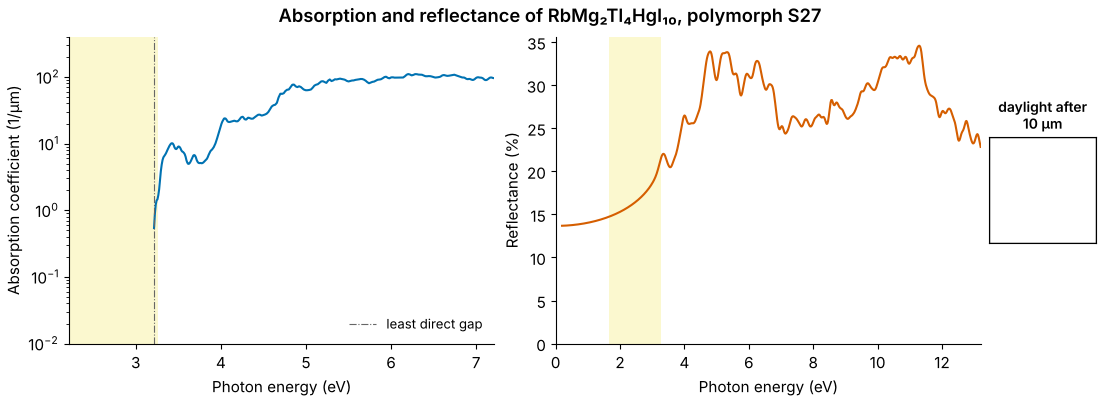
The absorption coefficient of the mean permittivity (left), and the reflectance face on as a mean over polarisations, smoothed by 0.05 eV (middle), moved up by 0.49 eV to HSE06's gap. Yellow marks the visible range. The square is the colour of daylight after 10 µm of the crystal, with no loss to reflection.

Daylight that has passed 10 µm of the crystal has the CIELAB coordinates L* 100, a* 0, b* 0, which is colourless. With no shift it has L* 100, a* -18, b* 38, which is yellow-green. Daylight and the eye are the CIE's standards, D65 and the observer of 1931. Excitons, which are left out, absorb below the gap, and so could colour it.

These are the most prominent peaks of the mean ε₂ between bands below 13 eV, after smoothing by 0.1 eV. The shares are those of the transitions within 0.25 eV of each, by the shells on which they start and end.

| Energy (eV) | ε₂ | Largest shares |
| --- | --- | --- |
| 3.46 | 1.18 | I p → Hg s 37% and I p → I p 27% |
| 5.24 | 8.48 | I p → Tl p 48% and I p → I p 15% |

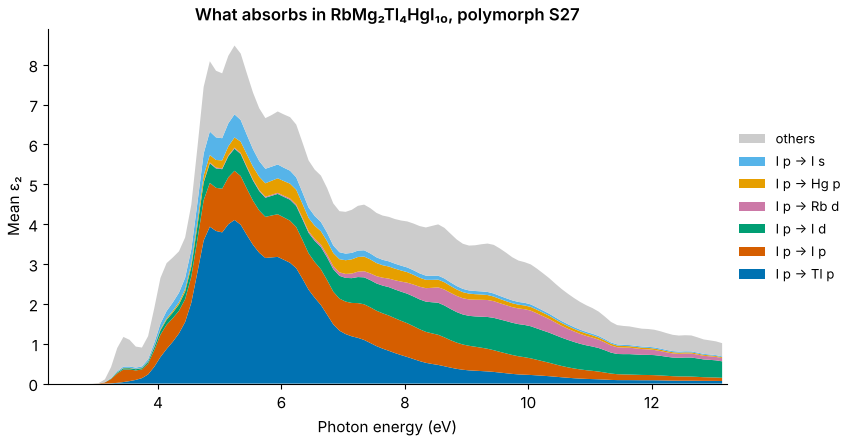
The mean ε₂, moved up by 0.49 eV to HSE06's gap, smoothed by 0.1 eV and split by the shells on which its transitions start and end. The shares are those at the coarser mesh's points, by the states' weights in the atoms' spheres.

#### Energy loss and films

A fast electron loses energy in proportion to −Im(1/ε), which peaks at a plasmon, where ε₁ passes through zero. A peak at which ε₁ stays far from zero comes from transitions between bands, and the main plasmon can lie above the range shown. Local fields, which are left out, move such peaks, and transitions above 30 eV count here only by their static part.

A free-standing film of thickness d passes the share |(1 − r²) e^(iδ) / (1 − r² e^(2iδ))|² of the light, with r = (√ε − 1)/(√ε + 1) and δ = 2π √ε d/λ. The table gives it in %, for the mean permittivity.

| Wavelength (nm) | 50 nm | 200 nm | 1000 nm |
| --- | --- | --- | --- |
| 193 | 0.5 | 0.0 | 0.0 |
| 248 | 2.6 | 0.0 | 0.0 |
| 355 | 41.5 | 11.8 | 0.0 |
| 405 | 50.5 | 46.3 | 48.0 |
| 486 | 51.1 | 98.4 | 73.8 |
| 589 | 56.5 | 54.4 | 78.0 |
| 656 | 60.4 | 57.7 | 95.4 |
| 1064 | 77.9 | 83.3 | 86.5 |
| 1550 | 87.9 | 58.2 | 82.9 |
| 2500 | 94.9 | 63.1 | 72.2 |

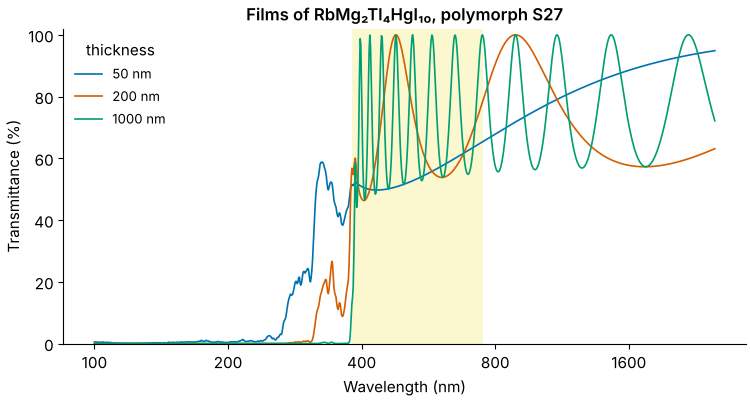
The transmittance of free-standing films of fine grains, with their interference fringes, moved up by 0.49 eV to HSE06's gap. Yellow marks the visible range.

#### Refractive index

Under the gap the principal indices are the roots of the tensor's eigenvalues, and the birefringence is the greatest less the least. The lattice's part, which lowers the index in the infrared, is left out.

| Wavelength (nm) | Least | Middle | Greatest | Mean | Birefringence |
| --- | --- | --- | --- | --- | --- |
| 405 | 2.467 | 2.484 | 2.687 | 2.546 | 0.220 |
| 486 | 2.335 | 2.348 | 2.453 | 2.379 | 0.118 |
| 589 | 2.264 | 2.276 | 2.356 | 2.299 | 0.092 |
| 656 | 2.239 | 2.250 | 2.323 | 2.271 | 0.084 |
| 1064 | 2.180 | 2.190 | 2.251 | 2.207 | 0.071 |
| 1550 | 2.163 | 2.172 | 2.230 | 2.188 | 0.067 |
| 2500 | 2.154 | 2.163 | 2.219 | 2.179 | 0.066 |
| 5000 | 2.150 | 2.159 | 2.214 | 2.174 | 0.065 |

The Abbe number is (n₅₈₉ − 1)/(n₄₈₆ − n₆₅₆) = 1.2988/0.10826 = 12. Infrared phonons and excitons, which are missing, would both lower it.

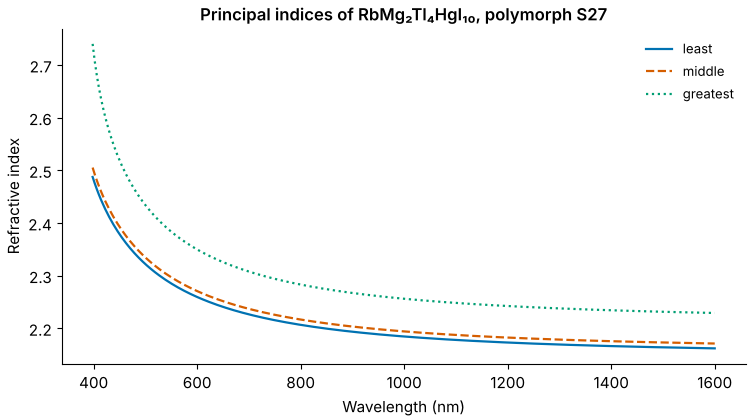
The three principal refractive indices where the crystal doesn't absorb by direct transitions, moved up by 0.49 eV to HSE06's gap. The lattice's part is left out.

Up to 2.41 eV the mean permittivity fits Sellmeier's form n² = 2.3518 + 2.3701 λ²/(λ² − 0.06675), with λ in µm, and misses by 4.3e-04 as a root mean square. From it come the group index, n − λ dn/dλ, and the dispersion of the group velocity, λ³/(2πc²) d²n/dλ². The lattice's part, which turns the dispersion negative in the infrared, is left out.

| Wavelength (nm) | Index | Group index | Dispersion (fs²/mm) |
| --- | --- | --- | --- |
| 589 | 2.299 | 2.603 | 1212 |
| 656 | 2.271 | 2.498 | 958 |
| 1064 | 2.207 | 2.278 | 434 |
| 1550 | 2.189 | 2.220 | 271 |
| 2500 | 2.179 | 2.191 | 160 |

#### Excitons

The gap is indirect, so this is the exciton between the two band edges, and not the one that light makes directly. The band structure's run gave the edges' curvatures along x, y and z, as inverse masses in units of the free electron's: 1.858, 0.215, 0.136 for holes and 0.556, 0.310, 0.241 for electrons. Their means are 0.736 and 0.369, so the reduced mass is μ = 1/(0.736 + 0.369) = 0.905. With the electronic permittivity ε = 4.72, the hydrogen model binds an exciton by 13.606 eV × μ/ε² = 552 meV, at a radius of 0.529 Å × ε/μ = 2.8 Å. That radius is under 8 Å, the least at which the model is trusted here, so the number only says that the exciton is tightly bound.

#### As a solar absorber

A film of thickness d with a mirror behind it absorbs the share 1 − exp(−2αd) of each energy in the standard spectrum AM1.5G (ASTM G173, 1000 W/m²), which gives its short-circuit current J. Its dark current is taken as the emission of a perfect absorber with its gap of 3.2060 eV, without spin–orbit coupling, at 300 K: J₀ = 2πq (kT)³ (x² + 2x + 2) exp(−x)/(h³c²) = 5.92e-48 mA/cm², with q the electron's charge and x the gap over kT. So a weak edge lowers the current, and isn't allowed to raise the open-circuit voltage, V = kT ln(J/J₀ + 1)/q. The efficiency is the greatest power on the diode's curve, J × V × the fill factor, over the sunlight's. All the sunlight above the gap would give 1.0 mA/cm² and 2.8%, which is Shockley and Queisser's limit. Defects, reflection and transport are left out.

| Thickness (nm) | J (mA/cm²) | Share of the light above the gap (%) | V (V) | Fill factor | Efficiency (%) |
| --- | --- | --- | --- | --- | --- |
| 50 | 0.45 | 44 | 2.791 | 0.948 | 1.2 |
| 100 | 0.68 | 65 | 2.801 | 0.948 | 1.8 |
| 200 | 0.87 | 83 | 2.808 | 0.948 | 2.3 |
| 500 | 0.98 | 94 | 2.811 | 0.948 | 2.6 |
| 1000 | 1.01 | 97 | 2.812 | 0.948 | 2.7 |
| 2000 | 1.02 | 98 | 2.812 | 0.948 | 2.7 |
| 5000 | 1.02 | 98 | 2.812 | 0.948 | 2.7 |

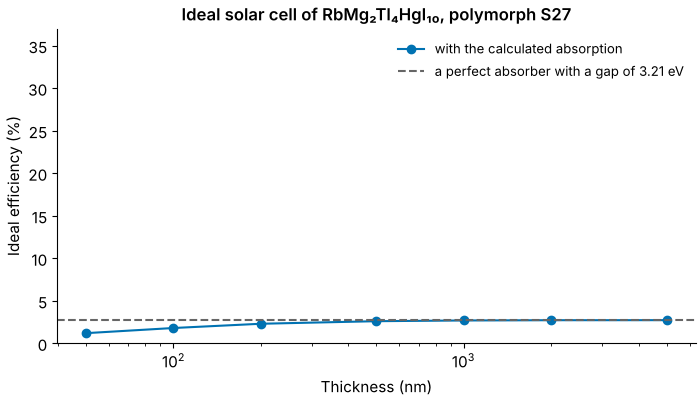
An ideal solar cell's efficiency against the film's thickness, with two passes of the light and a perfect absorber's dark current.

#### Error bars

Each value was found again from the coarser mesh's spectrum, and with the gap raised by its own error bar. Its error bar is the root of the sum of the two changes' squares. That covers the sampling of the Brillouin zone alone, and not along a₃, where both meshes have the same count. The last column has each value with r²SCAN+rVV10's own gap, and so shows how much it hangs on the functional. Neither covers excitons, local fields or the lattice's motion.

|  | Finer mesh | Coarser mesh | Gap raised by its error bar | ± | With no shift |
| --- | --- | --- | --- | --- | --- |
| Mean electronic permittivity after the shift | 4.721 | 4.729 | 4.689 | 0.033 | 5.037 |
| Least principal permittivity | 4.615 | 4.612 | 4.584 | 0.031 | 4.914 |
| Greatest principal permittivity | 4.896 | 4.916 | 4.861 | 0.040 | 5.239 |
| Mean index at 589 nm | 2.2988 | 2.3017 | 2.2871 | 0.0121 | 2.4213 |
| Birefringence at 589 nm without local fields | 0.0917 | 0.1006 | 0.0894 | 0.0092 | 0.1232 |
| Abbe number | 12.0 | 11.8 | 12.4 | 0.5 | 7.7 |
| Energy at which absorption first reaches 1 per µm (eV) | 3.228 | 3.215 | 3.279 | 0.053 | 2.737 |
| Absorption 0.5 eV above the least direct gap (1/µm) | 5.75 | 4.72 | 5.84 | 1.03 | 4.93 |
| Absorption 1 eV above the least direct gap (1/µm) | 22.69 | 23.83 | 23.01 | 1.18 | 19.81 |
| Ideal solar efficiency of a 500 nm film (%) | 2.61 | 2.70 | 2.31 | 0.31 | 7.86 |
| Ideal solar efficiency of a 2 µm film (%) | 2.72 | 2.73 | 2.43 | 0.29 | 8.32 |
| Solar limit of a perfect absorber with the same gap (%) | 2.78 | 2.78 | 2.50 | 0.28 | 8.53 |
| Reflectance at 589 nm (%) | 15.50 | 15.54 | 15.33 | 0.17 | 17.25 |

The error bar of HSE06's gaps is the 0.0556 eV between its two meshes, and covers the mesh alone.

#### Limits

The shift rests on HSE06. Another hybrid can give another gap, which the error bars don't cover.

The exciton's radius is too small for the hydrogen model, so its binding is only a rough size.

Local fields differ between the axes, so they can change the birefringence by far more than its error bar here. A self-consistent response to a field includes them, and this spectrum doesn't.

The search for the band edges of S27 (C222) left out the spectrum's 2×2×2 mesh, which has a higher valence top and a lower conduction bottom. These are VASP's levels there in r²SCAN+rVV10.

```
 k-point     3 :       0.5000    0.5000    0.0000
  band No.  band energies     occupation
    162       1.1444      2.00000
    163       1.2017      2.00000
    164       3.8465      0.00000
    165       4.5176      0.00000
```

With them the gap is 3.8465 − 1.2017 = 2.645 eV and not 2.716, so HSE06's gap or the shift may be off by about as much.



Further known sources of error: the limited number of empty bands.

## Carrier masses of RbMg2Tl4HgI10 (S27)

The bands are VASP's, in r²SCAN, with a Hubbard U where the polymorph has one.

The values are those of state S27, which stands for the polymorph.

### The bands

The cell, in Å, is the one relaxed in r²SCAN+rVV10, with 36 atoms. Tensors below are in its Cartesian frame, directions in square brackets are the nearest short multiples of its vectors, within 8°, and k-points are fractions of its reciprocal vectors.

```
    6.5347    -8.1751     0.0000
    6.5347     8.1751     0.0000
    0.0000     0.0000    13.2836
```

The density was found in r²SCAN without spin–orbit coupling, in VASP, with plane waves to 500 eV on a 3×3×2 mesh. rVV10, which serves the forces, is left out. The last run stopped on the change in energy, with the density's residual still at 0.046.

VASP printed these iterations, with the energy, its change and the residuals:

```
       N       E                     dE             d eps       ncg     rms          rms(c)
DAV:   1    -0.109825233561E+04   -0.10983E+04   -0.88265E+00  4920   0.163E+01    0.561E+00
DAV:   2    -0.109810146979E+04    0.15087E+00   -0.22687E+00  5145   0.582E+00    0.525E+00
DAV:   3    -0.109802517138E+04    0.76298E-01   -0.21268E-01  5700   0.179E+00    0.382E+00
DAV:   4    -0.109796470756E+04    0.60464E-01   -0.61701E-02  6000   0.942E-01    0.344E+00
DAV:   5    -0.109791108489E+04    0.53623E-01   -0.58124E-02  5535   0.142E+00    0.109E+00
DAV:   6    -0.109791371108E+04   -0.26262E-02   -0.84243E-02  4995   0.601E-01    0.974E-01
DAV:   7    -0.109791409406E+04   -0.38298E-03   -0.78231E-03  5055   0.302E-01    0.882E-01
DAV:   8    -0.109791470874E+04   -0.61468E-03   -0.53421E-04  4260   0.126E-01    0.101E+00
DAV:   9    -0.109791262143E+04    0.20873E-02   -0.98654E-03  4245   0.360E-01    0.955E-01
DAV:  10    -0.109791316200E+04   -0.54057E-03   -0.30085E-03  4845   0.181E-01    0.137E+00
DAV:  11    -0.109791297647E+04    0.18553E-03   -0.41658E-04  3975   0.736E-02    0.122E+00
DAV:  12    -0.109791288475E+04    0.91722E-04   -0.18851E-04  3105   0.632E-02    0.972E-01
DAV:  13    -0.109791260068E+04    0.28407E-03   -0.16175E-03  4260   0.153E-01    0.678E-01
DAV:  14    -0.109791264660E+04   -0.45916E-04   -0.32090E-04  3360   0.672E-02    0.461E-01
DAV:  15    -0.109791264186E+04    0.47411E-05   -0.42575E-05  2145   0.370E-02
   1 F= -.10979126E+04 E0= -.10979126E+04  d E =-.282435E-19
```

Transport needs the bands' slopes within a few kT of each edge, which a uniform mesh smooths over where a valley is narrow. So the levels were found on a 4×4×4 mesh, and its spacing was then halved, up to three times, wherever a band bends sharply near an edge. That gave 31 distinct k-points, 21 of them on the uniform mesh. 32 valence and 7 conduction bands come within 1.2 eV of the edges, and BoltzTraP2 fitted each by a Fourier series that reaches 98 Å in real space. The density, the levels and the fit took 1665 s on 60 CPUs (Intel Xeon).

These are the levels in eV that VASP returned at those k-points, beginning with the nearest to either edge. V1 is the highest valence level and C1 the lowest conduction level.

| k | V3 | V2 | V1 | C1 | C2 | C3 |
| --- | --- | --- | --- | --- | --- | --- |
| (0.5, 0.5, 0) | 1.0606 | 1.1596 | 1.2173 | 3.8709 | 4.5606 | 4.5736 |
| (0.5, 0.5, 0.125) | 1.0551 | 1.1504 | 1.2167 | 3.8743 | 4.5368 | 4.5801 |
| (0.5, 0.5, 0.25) | 1.0987 | 1.1261 | 1.2149 | 3.8826 | 4.4989 | 4.5714 |
| (0.5, 0.5, 0.375) | 1.0980 | 1.1391 | 1.2130 | 3.8909 | 4.4806 | 4.5360 |
| (0.5, 0.5, 0.5) | 1.0900 | 1.1529 | 1.2125 | 3.8944 | 4.4910 | 4.5019 |
| (0.375, −0.375, 0.375) | 1.0854 | 1.1270 | 1.2079 | 3.9238 | 4.5172 | 4.5306 |
| (0.375, −0.375, 0.25) | 1.0851 | 1.1071 | 1.2060 | 3.9162 | 4.5386 | 4.5551 |
| (0.375, −0.375, 0.125) | 1.0242 | 1.1255 | 1.2050 | 3.9087 | 4.5485 | 4.5825 |
| (0.375, −0.375, 0) | 1.0024 | 1.1326 | 1.2047 | 3.9056 | 4.5452 | 4.5976 |
| (0.375, 0.5, 0) | 1.0438 | 1.1443 | 1.1881 | 3.8920 | 4.5835 | 4.5883 |
| (0.375, 0.5, 0.125) | 1.0507 | 1.1360 | 1.1874 | 3.8947 | 4.5620 | 4.5996 |
| (0.25, −0.25, 0.5) | 1.0396 | 1.1066 | 1.1931 | 4.0048 | 4.5488 | 4.5923 |
| (0.375, 0.5, 0.25) | 1.1061 | 1.1144 | 1.1854 | 3.9011 | 4.5295 | 4.5984 |
| (0.25, −0.25, 0.25) | 1.0543 | 1.0742 | 1.1868 | 3.9922 | 4.5234 | 4.6622 |
| (0.375, 0.5, 0.375) | 1.0894 | 1.1456 | 1.1836 | 3.9076 | 4.5141 | 4.5672 |
| (0.25, −0.25, 0) | 0.9944 | 1.0748 | 1.1814 | 3.9797 | 4.5085 | 4.6028 |
| (0, 0, 0) | 1.0483 | 1.0606 | 1.1642 | 4.0633 | 4.2955 | 4.6521 |
| (0.25, 0.5, 0.5) | 1.0662 | 1.1101 | 1.1618 | 3.9463 | 4.6117 | 4.6413 |
| (0, 0, 0.25) | 1.0388 | 1.0578 | 1.1598 | 4.0910 | 4.4231 | 4.6756 |
| (0, 0, 0.5) | 1.0094 | 1.0283 | 1.1571 | 4.1188 | 4.6078 | 4.7435 |
| (0, 0.5, 0.5) | 0.9906 | 1.0350 | 1.1563 | 3.9922 | 4.8226 | 4.8581 |
| (0.25, 0.25, 0.5) | 1.0043 | 1.0713 | 1.1484 | 4.0105 | 4.7165 | 4.8200 |
| (0.25, 0.5, 0) | 1.0235 | 1.0973 | 1.1300 | 3.9403 | 4.6179 | 4.6521 |
| (0.25, 0.5, 0.25) | 1.0769 | 1.1102 | 1.1253 | 3.9433 | 4.6186 | 4.6798 |
| (0, 0.25, 0.5) | 1.0071 | 1.0673 | 1.1380 | 4.0595 | 4.6849 | 4.7730 |
| (0, 0.25, 0.25) | 1.0177 | 1.0699 | 1.1346 | 4.0486 | 4.5919 | 4.6869 |
| (0.25, 0.25, 0.25) | 1.0138 | 1.0472 | 1.1303 | 4.0086 | 4.6779 | 4.7297 |
| (0, 0.25, 0) | 1.0301 | 1.0481 | 1.1291 | 4.0377 | 4.5030 | 4.6336 |
| (0, 0.5, 0.25) | 1.0173 | 1.0302 | 1.1187 | 3.9968 | 4.7430 | 4.7617 |
| (0, 0.5, 0) | 1.0257 | 1.0383 | 1.0632 | 4.0018 | 4.6395 | 4.6659 |
| (0.25, 0.25, 0) | 1.0321 | 1.0398 | 1.0419 | 4.0078 | 4.5826 | 4.7301 |

BoltzTraP2 returned 1.2172 eV for the valence band's top and 3.8712 eV for the conduction band's bottom. Their difference is a gap of 2.654 eV, against 2.715 eV in the run that relaxed the cell, which had rVV10 and other settings. A semilocal gap is too narrow, and a hybrid functional widens it by mixing in exact exchange. In separate runs in our DFT code, the dielectric-dependent hybrid of r²SCAN made this state's gap 1.206 eV wider than r²SCAN did, so for transport the two sides were moved that much further apart. That matters only for carriers that heat excites across it, and leaves the masses as they are.

A series can swing between its points, so 28 further k-points beside the edges were calculated and kept out of the fit:

| k | V1 calculated | V1 fitted | C1 calculated | C1 fitted |
| --- | --- | --- | --- | --- |
| (0.268, 0.493, 0.011) | 1.1347 | 1.1351 | 3.9336 | 3.9336 |
| (0.263, −0.461, −0.028) | 1.1533 | 1.1525 | 3.9337 | 3.9336 |
| (0.202, −0.476, 0.071) | 1.1186 | 1.1170 | 3.9582 | 3.9580 |
| (0.162, −0.398, −0.057) | 1.1344 | 1.1311 | 3.9767 | 3.9762 |
| (0.268, 0.493, 0.261) | 1.1295 | 1.1306 | 3.9375 | 3.9375 |
| (0.263, −0.461, 0.222) | 1.1492 | 1.1432 | 3.9379 | 3.9377 |
| (0.202, −0.476, 0.321) | 1.1355 | 1.1317 | 3.9601 | 3.9603 |
| (0.162, −0.398, 0.193) | 1.1328 | 1.1313 | 3.9788 | 3.9785 |
| (0.268, −0.257, 0.261) | 1.1891 | 1.1890 | 3.9849 | 3.9849 |
| (0.263, −0.211, 0.222) | 1.1809 | 1.1806 | 3.9984 | 3.9984 |
| (0.202, −0.226, 0.321) | 1.1827 | 1.1808 | 4.0212 | 4.0213 |
| (0.162, −0.148, 0.193) | 1.1710 | 1.1718 | 4.0419 | 4.0425 |
| (0.268, −0.257, −0.489) | 1.1951 | 1.1958 | 3.9962 | 3.9961 |
| (0.263, −0.211, 0.472) | 1.1874 | 1.1867 | 4.0132 | 4.0132 |
| (0.202, −0.226, −0.429) | 1.1852 | 1.1827 | 4.0280 | 4.0281 |
| (0.162, −0.148, 0.443) | 1.1742 | 1.1691 | 4.0663 | 4.0664 |
| (−0.482, 0.493, 0.011) | 1.2169 | 1.2169 | 3.8714 | 3.8714 |
| (−0.487, −0.461, −0.028) | 1.2122 | 1.2119 | 3.8738 | 3.8738 |
| (0.452, −0.476, 0.071) | 1.2150 | 1.2150 | 3.8756 | 3.8756 |
| (0.412, −0.398, −0.057) | 1.2093 | 1.2095 | 3.8926 | 3.8926 |
| (−0.482, 0.493, 0.261) | 1.2144 | 1.2144 | 3.8838 | 3.8838 |
| (−0.487, −0.461, 0.222) | 1.2102 | 1.2108 | 3.8828 | 3.8829 |
| (0.452, −0.476, 0.321) | 1.2121 | 1.2116 | 3.8909 | 3.8909 |
| (0.412, −0.398, 0.193) | 1.2092 | 1.2098 | 3.8990 | 3.8990 |
| (−0.482, 0.493, −0.489) | 1.2122 | 1.2122 | 3.8948 | 3.8948 |
| (−0.487, −0.461, 0.472) | 1.2072 | 1.2070 | 3.8961 | 3.8961 |
| (0.452, −0.476, −0.429) | 1.2113 | 1.2106 | 3.8964 | 3.8964 |
| (0.412, −0.398, 0.443) | 1.2102 | 1.2100 | 3.9132 | 3.9131 |

Over all the bands, weighted by how near each level is to its edge, the root mean square miss is 3.8 meV. The series doesn't overshoot the calculated edges.

### Valleys and band edges

A valley is a minimum of a band's distance from the gap. Minima with a barrier of under 15 meV between them count as one valley, which is placed at a point of symmetry if it holds one, and its depth is that of its lowest point. These lie within 0.3 eV of their edge. Copies are those that symmetry makes, less any that are joined in that way, and more copies or bands hold more carriers at the same energy.

| Carriers | k | Depth (eV) | Copies | Bands |
| --- | --- | --- | --- | --- |
| holes | (0.5, 0.5, 0) | 0.000 | 1 | 1 |
| holes | (0.5, 0.5, 0.5) | 0.055 | 1 | 1 |
| holes | (0.5, 0.5, 0) | 0.058 | 1 | 1 |
| holes | (0.5, 0, 0) | 0.230 | 1 | 1 |
| holes | (0.5, 0, 0) | 0.254 | 2 | 2 |
| electrons | (0.5, 0.5, 0) | 0.000 | 1 | 1 |

The highest valence band is 0.18 eV wide among the calculated points, and the lowest conduction band 0.25 eV.

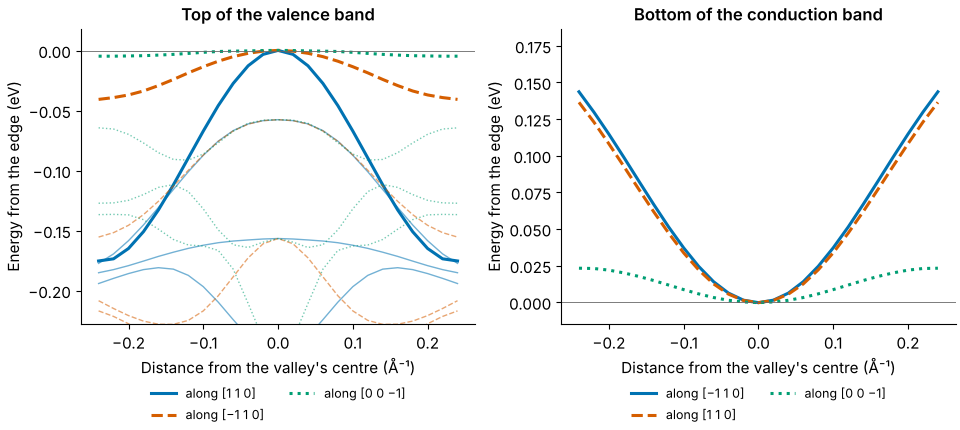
The interpolated bands of RbMg2Tl4HgI10 (S27) near each edge, in r²SCAN, along the three principal axes of that side's conductivity. Thick lines are the band at the edge, and thin ones any of the next three that come into view. The two panels have their own scales.

The band at the holes' edge, in eV from that edge, through k = (0.5, 0.5, 0):

| Distance (Å⁻¹) | Along [1 1 0] | Along [−1 1 0] | Along [0 0 −1] |
| --- | --- | --- | --- |
| −0.24 | −0.1753 | −0.0407 | −0.0047 |
| −0.22 | −0.1735 | −0.0392 | −0.0047 |
| −0.20 | −0.1649 | −0.0370 | −0.0045 |
| −0.18 | −0.1509 | −0.0337 | −0.0043 |
| −0.16 | −0.1328 | −0.0292 | −0.0038 |
| −0.14 | −0.1119 | −0.0241 | −0.0032 |
| −0.12 | −0.0895 | −0.0186 | −0.0024 |
| −0.10 | −0.0671 | −0.0135 | −0.0015 |
| −0.08 | −0.0459 | −0.0089 | −0.0008 |
| −0.06 | −0.0274 | −0.0051 | −0.0005 |
| −0.04 | −0.0127 | −0.0023 | −0.0003 |
| −0.02 | −0.0032 | −0.0005 | 0.0000 |
| 0.00 | 0.0001 | 0.0001 | 0.0001 |
| 0.02 | −0.0032 | −0.0005 | 0.0000 |
| 0.04 | −0.0127 | −0.0023 | −0.0003 |
| 0.06 | −0.0274 | −0.0051 | −0.0005 |
| 0.08 | −0.0459 | −0.0089 | −0.0008 |
| 0.10 | −0.0671 | −0.0135 | −0.0015 |
| 0.12 | −0.0895 | −0.0186 | −0.0024 |
| 0.14 | −0.1119 | −0.0241 | −0.0032 |
| 0.16 | −0.1328 | −0.0292 | −0.0038 |
| 0.18 | −0.1509 | −0.0337 | −0.0043 |
| 0.20 | −0.1649 | −0.0370 | −0.0045 |
| 0.22 | −0.1735 | −0.0392 | −0.0047 |
| 0.24 | −0.1753 | −0.0407 | −0.0047 |

Its rise is its mean move away from the gap at ±0.04 Å⁻¹, and a parabola has m/mₑ = 3.81 eV Å² × k² over that rise. These masses are the fitted series' at this one point, and the next section's average over all the warm carriers. A rise that is smaller than the fit's miss of 3.8 meV gives only a rough one.

| Along | Rise (meV) | Mass (mₑ) |
| --- | --- | --- |
| [1 1 0] | 12.80 | 0.48 |
| [−1 1 0] | 2.40 | 2.5 |
| [0 0 −1] | 0.40 | 15 |

The band at the electrons' edge, in eV from that edge, through k = (0.5, 0.5, 0):

| Distance (Å⁻¹) | Along [−1 1 0] | Along [1 1 0] | Along [0 0 −1] |
| --- | --- | --- | --- |
| −0.24 | 0.1436 | 0.1364 | 0.0232 |
| −0.22 | 0.1297 | 0.1229 | 0.0230 |
| −0.20 | 0.1147 | 0.1081 | 0.0219 |
| −0.18 | 0.0989 | 0.0927 | 0.0200 |
| −0.16 | 0.0827 | 0.0771 | 0.0176 |
| −0.14 | 0.0667 | 0.0617 | 0.0148 |
| −0.12 | 0.0513 | 0.0471 | 0.0117 |
| −0.10 | 0.0371 | 0.0337 | 0.0086 |
| −0.08 | 0.0245 | 0.0221 | 0.0057 |
| −0.06 | 0.0140 | 0.0125 | 0.0032 |
| −0.04 | 0.0062 | 0.0055 | 0.0013 |
| −0.02 | 0.0014 | 0.0012 | 0.0002 |
| 0.00 | −0.0003 | −0.0003 | −0.0003 |
| 0.02 | 0.0014 | 0.0012 | 0.0002 |
| 0.04 | 0.0062 | 0.0055 | 0.0013 |
| 0.06 | 0.0140 | 0.0125 | 0.0032 |
| 0.08 | 0.0245 | 0.0221 | 0.0057 |
| 0.10 | 0.0371 | 0.0337 | 0.0086 |
| 0.12 | 0.0513 | 0.0471 | 0.0117 |
| 0.14 | 0.0667 | 0.0617 | 0.0148 |
| 0.16 | 0.0827 | 0.0771 | 0.0176 |
| 0.18 | 0.0989 | 0.0927 | 0.0200 |
| 0.20 | 0.1147 | 0.1081 | 0.0219 |
| 0.22 | 0.1297 | 0.1229 | 0.0230 |
| 0.24 | 0.1436 | 0.1364 | 0.0232 |

Its rises and masses are found in the same way. A rise that is smaller than the fit's miss gives only a rough mass.

| Along | Rise (meV) | Mass (mₑ) |
| --- | --- | --- |
| [−1 1 0] | 6.50 | 0.94 |
| [1 1 0] | 5.80 | 1.1 |
| [0 0 −1] | 1.60 | 3.8 |

### Effective masses

The mass that counts for conduction averages over every valley and band that the carriers occupy. With one time τ between collisions, σ = ne²τ/m, so the calculated σ/τ and n give the tensor 1/m without any knowledge of τ.

For holes at 300 K, BoltzTraP2 returned these densities and conductivities, with σ/τ in 10¹⁶ S/(m s):

| Fermi level into the band (eV) | Holes per cm³ | xx | xy | xz | yy | yz | zz |
| --- | --- | --- | --- | --- | --- | --- | --- |
| −0.250 | 1.16×10¹⁶ | 0.0293 | 0.0000 | 0.0000 | 0.0036 | 0.0000 | 0.0032 |
| −0.230 | 2.51×10¹⁶ | 0.0635 | 0.0000 | 0.0000 | 0.0077 | 0.0000 | 0.0070 |
| −0.210 | 5.44×10¹⁶ | 0.1376 | 0.0000 | 0.0000 | 0.0167 | 0.0000 | 0.0152 |
| −0.190 | 1.18×10¹⁷ | 0.2982 | 0.0000 | 0.0000 | 0.0362 | 0.0000 | 0.0329 |
| −0.170 | 2.56×10¹⁷ | 0.6462 | 0.0000 | 0.0000 | 0.0784 | 0.0000 | 0.0714 |
| −0.150 | 5.54×10¹⁷ | 1.3995 | 0.0000 | 0.0000 | 0.1698 | 0.0000 | 0.1548 |
| −0.130 | 1.20×10¹⁸ | 3.0277 | 0.0000 | 0.0000 | 0.3675 | 0.0000 | 0.3353 |
| −0.110 | 2.59×10¹⁸ | 6.5356 | 0.0000 | 0.0000 | 0.7934 | 0.0000 | 0.7262 |
| −0.090 | 5.59×10¹⁸ | 14.0397 | 0.0000 | 0.0000 | 1.7054 | 0.0000 | 1.5705 |
| −0.070 | 1.20×10¹⁹ | 29.8557 | 0.0000 | 0.0000 | 3.6314 | 0.0000 | 3.3878 |
| −0.050 | 2.54×10¹⁹ | 62.1834 | 0.0000 | 0.0000 | 7.5860 | 0.0000 | 7.2695 |
| −0.030 | 5.26×10¹⁹ | 124.4260 | 0.0000 | 0.0000 | 15.2823 | 0.0000 | 15.4348 |

Between those rows, the 1.0×10¹⁷ holes per cm³ of a net doping of 10¹⁷ have this σ/τ, in the same unit:

```
    0.2529     0.0000     0.0000
    0.0000     0.0307     0.0000
    0.0000     0.0000     0.0279
```

Dividing by ne²/mₑ = 0.2818, also in that unit, gives 1/m in 1/mₑ:

```
    0.897     0.000     0.000
    0.000     0.109     0.000
    0.000     0.000     0.099
```

Its principal masses are 1.1 along [1 1 0], 9.2 along [−1 1 0] and 10 along [0 0 1]. The conductivity mass of grains side by side is their harmonic mean, 2.71 mₑ. The Fermi level lies 0.194 eV from the edge, inside the gap, where one parabolic band of free electrons would hold 1.37×10¹⁶ per cm³. The density-of-states mass is therefore (1.00×10¹⁷/1.37×10¹⁶)^(2/3) = 3.77 mₑ.

With four different tenths of the k-points left out of the fit, though never the two at the edges, the conductivity mass is 2.670, 2.785, 2.683 and 2.560. Its largest change, 0.15 mₑ, is taken as the error from the sampling.

For electrons at 300 K, BoltzTraP2 returned these densities and conductivities, with σ/τ in 10¹⁶ S/(m s):

| Fermi level into the band (eV) | Electrons per cm³ | xx | xy | xz | yy | yz | zz |
| --- | --- | --- | --- | --- | --- | --- | --- |
| −0.220 | 1.47×10¹⁶ | 0.0233 | 0.0000 | 0.0000 | 0.0292 | 0.0000 | 0.0015 |
| −0.200 | 3.18×10¹⁶ | 0.0504 | 0.0000 | 0.0000 | 0.0632 | 0.0000 | 0.0032 |
| −0.180 | 6.88×10¹⁶ | 0.1092 | 0.0000 | 0.0000 | 0.1370 | 0.0000 | 0.0069 |
| −0.160 | 1.49×10¹⁷ | 0.2367 | 0.0000 | 0.0000 | 0.2969 | 0.0000 | 0.0150 |
| −0.140 | 3.23×10¹⁷ | 0.5125 | 0.0000 | 0.0000 | 0.6430 | 0.0000 | 0.0325 |
| −0.120 | 6.99×10¹⁷ | 1.1086 | 0.0000 | 0.0000 | 1.3909 | 0.0000 | 0.0702 |
| −0.100 | 1.51×10¹⁸ | 2.3918 | 0.0000 | 0.0000 | 3.0015 | 0.0000 | 0.1509 |
| −0.080 | 3.25×10¹⁸ | 5.1330 | 0.0000 | 0.0000 | 6.4435 | 0.0000 | 0.3210 |
| −0.060 | 6.93×10¹⁸ | 10.8939 | 0.0000 | 0.0000 | 13.6848 | 0.0000 | 0.6690 |
| −0.040 | 1.45×10¹⁹ | 22.6093 | 0.0000 | 0.0000 | 28.4422 | 0.0000 | 1.3379 |
| −0.020 | 2.95×10¹⁹ | 45.0072 | 0.0000 | 0.0000 | 56.7743 | 0.0000 | 2.4803 |
| 0.000 | 5.68×10¹⁹ | 83.6277 | 0.0000 | 0.0000 | 106.0030 | 0.0000 | 4.0743 |

Between those rows, the 1.0×10¹⁷ electrons per cm³ of a net doping of 10¹⁷ have this σ/τ, in the same unit:

```
    0.1587     0.0000     0.0000
    0.0000     0.1991     0.0000
    0.0000     0.0000     0.0101
```

Dividing by ne²/mₑ = 0.2818, also in that unit, gives 1/m in 1/mₑ:

```
    0.563     0.000     0.000
    0.000     0.706     0.000
    0.000     0.000     0.036
```

Its principal masses are 1.4 along [−1 1 0], 1.8 along [1 1 0] and 28 along [0 0 1]. The conductivity mass of grains side by side is their harmonic mean, 2.30 mₑ. The Fermi level lies 0.170 eV from the edge, inside the gap, where one parabolic band of free electrons would hold 3.45×10¹⁶ per cm³. The density-of-states mass is therefore (1.00×10¹⁷/3.45×10¹⁶)^(2/3) = 2.03 mₑ.

With four different tenths of the k-points left out of the fit, though never the two at the edges, the conductivity mass is 2.298, 2.301, 2.299 and 2.293. Its largest change, 0.0048 mₑ, is taken as the error from the sampling. BoltzTraP2's four fits and sums, for both carriers, took 10 s on 4 CPUs (AMD EPYC).

Hotter carriers reach further from the edge, where a band is no longer a parabola and other valleys begin:

| Carriers | T (K) | Lightest | Middle | Heaviest | Conductivity mass | Density-of-states mass |
| --- | --- | --- | --- | --- | --- | --- |
| holes | 300 | 1.11 | 9.18 | 10.1 | 2.71 | 3.77 |
| holes | 600 | 2.53 | 9.30 | 14.1 | 5.23 | 4.17 |
| holes | 900 | 4.29 | 11.7 | 18.2 | 8.03 | 4.32 |
| electrons | 300 | 1.42 | 1.78 | 28.0 | 2.30 | 2.03 |
| electrons | 600 | 2.26 | 2.98 | over 30 | 3.78 | 2.07 |
| electrons | 900 | 3.23 | 4.39 | over 30 | 5.47 | 1.96 |

### The undoped crystal

A band holds carriers as N = 2(m kT/2πħ²)^(3/2) levels at its edge would, with m the density-of-states mass above. Heat then excites nᵢ = √(N_c N_v) exp(−E_g/2kT) of each kind. The gap is 2.654 + 1.206 = 3.860 eV, with the correction from the dielectric-dependent hybrid of r²SCAN, and is kept at its value for atoms at rest. Hybrids differ in how much exact exchange they mix in, and so in the gap. In the calculation of this polymorph's optics, HSE06 widens it by 3.206 − 2.716 = 0.490 eV. That would multiply nᵢ at 300 K by exp((1.206 − 0.490) eV/2kT), which is about 1.0×10⁶, and shows how uncertain nᵢ is.

| T (K) | N_c (per cm³) | N_v (per cm³) | E_g/2kT | nᵢ (per cm³) | Fermi level above the valence top (eV) |
| --- | --- | --- | --- | --- | --- |
| 300 | 7.28×10¹⁹ | 1.83×10²⁰ | 74.65 | 4.37×10⁻¹³ | 1.942 |
| 600 | 2.12×10²⁰ | 6.05×10²⁰ | 37.33 | 22000 | 1.957 |
| 900 | 3.57×10²⁰ | 1.17×10²¹ | 24.88 | 1.01×10¹⁰ | 1.976 |

### The Hall effect

With one kind of carrier alone, a Hall measurement gives n/r in place of the carriers' density n. With one time between collisions, the factor r is 1 for a single parabolic band, and departs from it where bands are warped or where light and heavy carriers conduct together. The sums were taken on a mesh of 49×49×45. For each carrier, S is the sum of v²(−∂f/∂E) along an axis, in 1/mₑ, and A is that of the slopes times the band's curvature in the plane of two axes, in 1/mₑ². For a field along axis 3, r₃ = A₁₂/(S₁S₂), and likewise for the others. None is given where the carriers would have to move along an axis with a mass over 3, since they would hop. A time that changes with energy would raise r. The fit and these sums took 8 s on 16 CPUs (Intel Xeon @ 2.80GHz).

For electrons, axes 1, 2 and 3 lie along [1 −1 0], [−1 −1 0] and [0 0 1].

| T (K) | Per cm³ | S₁ | S₂ | S₃ | A₂₃ | A₁₃ | A₁₂ | r₃ |
| --- | --- | --- | --- | --- | --- | --- | --- | --- |
| 300 | 10¹⁷ | 0.7063 | 0.5631 | 0.03578 | 0.02937 | 0.02947 | 0.4127 | 1.04 |
| 300 | 10¹⁹ | 0.6984 | 0.5557 | 0.03362 | 0.02743 | 0.02723 | 0.4022 | 1.04 |
| 300 | 10²⁰ | 0.6298 | 0.4931 | 0.02016 | 0.01507 | 0.01323 | 0.3156 | 1.02 |
| 600 | 10¹⁷ | 0.4432 | 0.3351 | 0.01516 | 0.007923 | 0.005503 | 0.1714 | 1.15 |
| 600 | 10¹⁹ | 0.4390 | 0.3315 | 0.01484 | 0.007586 | 0.005126 | 0.1676 | 1.15 |
| 600 | 10²⁰ | 0.4020 | 0.2996 | 0.01248 | 0.005022 | 0.002278 | 0.1352 | 1.12 |
| 900 | 10¹⁷ | 0.3095 | 0.2276 | 0.01130 | 0.004142 | 0.001067 | 0.09090 | 1.29 |
| 900 | 10¹⁹ | 0.3069 | 0.2254 | 0.01120 | 0.004034 | 9.445×10⁻⁴ | 0.08911 | 1.29 |
| 900 | 10²⁰ | 0.2835 | 0.2064 | 0.01041 | 0.003187 | −1.862×10⁻⁵ | 0.07379 | 1.26 |

### Limits

A mass's error bar is its largest change when a tenth of the k-points is left out of the fit. That covers the sampling alone, and not the functional or the model. Along [−1 1 0] and [0 0 1] the holes' mass is over 3, so their motion that way would be by hopping, and band transport's values along it aren't to be believed. Along [0 0 1] the electrons' mass is over 3, so their motion that way would be by hopping, and band transport's values along it aren't to be believed. Spin–orbit coupling is left out of S27, though heavy elements make up much of a band edge in the run that relaxed the cell, so that side's mass is uncertain. No Boltzmann mobility is given. It would need the static permittivity and the elastic constants of this cell from DFT. Whether the crystal can be doped is a question for its defects.

## Thermoelectric transport in RbMg2Tl4HgI10 (S27)

The bands are VASP's, in r²SCAN, with a Hubbard U where the polymorph has one.

The values are those of state S27, which stands for the polymorph. The bands, and any rates of scattering, are those of the calculation of the carriers.

### From the bands alone

The Seebeck coefficient S is the mean entropy that a carrier takes with it, over its charge. It depends on how the time between collisions changes with energy, and not on its size, so with few carriers, all of one kind, the bands nearly settle it. Rigid bands are filled to each doping. Two simple models show how much it hangs on the scattering: one time for all carriers, and a rate in proportion to the density of states, as sound waves give. σ/τ is the conductivity for each second of that one time. A mean S is tr(σS)/tr σ, in which each direction counts by its conductivity, so off-diagonal terms can put it outside the three entries shown. The second model's rate can turn the sign of S, which is that model's doing and no prediction. Where heat excites about as many carriers as the doping gives, electrons and holes cancel in S, which then hangs on the gap and on the ratio of their times.

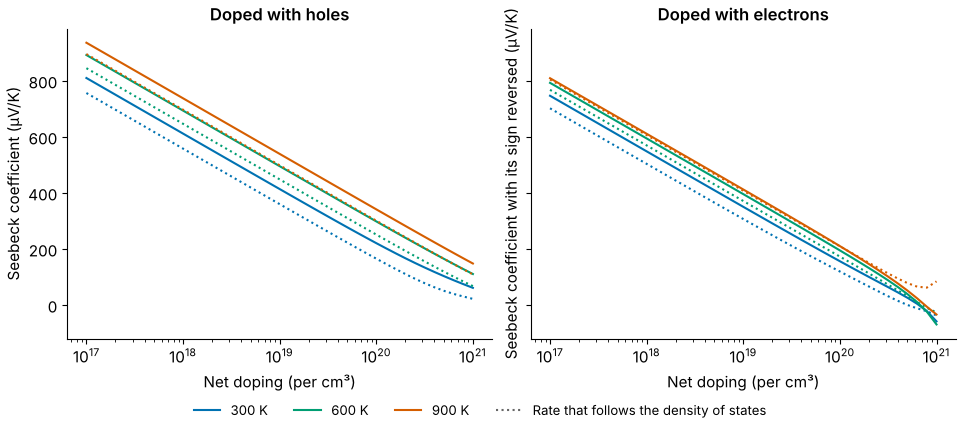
The Seebeck coefficient of RbMg2Tl4HgI10 (S27) from its bands alone, for grains side by side. Solid lines give every carrier the same time between collisions, and dotted ones a rate of scattering in proportion to the density of states.

With holes, BoltzTraP2's sums give the following, with S in μV/K:

| T (K) | Net doping per cm³ | Fermi level into the band (eV) | S xx | S yy | S zz | Mean S | Mean S in the second model | σ/τ (S/(m s)) |
| --- | --- | --- | --- | --- | --- | --- | --- | --- |
| 300 | 10¹⁷ | −0.194 | +794 | +825 | +941 | +810 | +757 | 1.04×10¹⁵ |
| 300 | 3×10¹⁷ | −0.166 | +699 | +731 | +847 | +715 | +662 | 3.11×10¹⁵ |
| 300 | 10¹⁸ | −0.135 | +595 | +627 | +743 | +612 | +558 | 1.04×10¹⁶ |
| 300 | 3×10¹⁸ | −0.106 | +501 | +533 | +648 | +517 | +464 | 3.11×10¹⁶ |
| 300 | 10¹⁹ | −0.075 | +397 | +430 | +544 | +414 | +360 | 1.03×10¹⁷ |
| 300 | 3×10¹⁹ | −0.045 | +303 | +338 | +448 | +320 | +266 | 3.02×10¹⁷ |
| 300 | 10²⁰ | −0.011 | +202 | +243 | +340 | +221 | +166 | 9.37×10¹⁷ |
| 300 | 3×10²⁰ | +0.025 | +114 | +171 | +234 | +138 | +82 | 2.35×10¹⁸ |
| 300 | 10²¹ | +0.079 | +32 | +108 | +105 | +61 | +22 | 5.11×10¹⁸ |
| 600 | 10¹⁷ | −0.450 | +870 | +927 | +950 | +892 | +845 | 5.39×10¹⁴ |
| 600 | 3×10¹⁷ | −0.393 | +776 | +833 | +855 | +798 | +750 | 1.62×10¹⁵ |
| 600 | 10¹⁸ | −0.331 | +672 | +729 | +751 | +694 | +647 | 5.39×10¹⁵ |
| 600 | 3×10¹⁸ | −0.274 | +577 | +634 | +657 | +599 | +552 | 1.61×10¹⁶ |
| 600 | 10¹⁹ | −0.212 | +474 | +531 | +553 | +496 | +448 | 5.37×10¹⁶ |
| 600 | 3×10¹⁹ | −0.155 | +379 | +437 | +458 | +401 | +354 | 1.59×10¹⁷ |
| 600 | 10²⁰ | −0.090 | +276 | +334 | +353 | +298 | +251 | 5.15×10¹⁷ |
| 600 | 3×10²⁰ | −0.029 | +183 | +243 | +255 | +207 | +160 | 1.42×10¹⁸ |
| 600 | 10²¹ | +0.051 | +88 | +147 | +142 | +111 | +68 | 3.66×10¹⁸ |
| 900 | 10¹⁷ | −0.727 | +917 | +973 | +965 | +936 | +895 | 3.51×10¹⁴ |
| 900 | 3×10¹⁷ | −0.641 | +822 | +879 | +870 | +841 | +801 | 1.05×10¹⁵ |
| 900 | 10¹⁸ | −0.548 | +718 | +775 | +766 | +738 | +697 | 3.51×10¹⁵ |
| 900 | 3×10¹⁸ | −0.463 | +624 | +680 | +672 | +643 | +602 | 1.05×10¹⁶ |
| 900 | 10¹⁹ | −0.369 | +520 | +577 | +568 | +539 | +499 | 3.50×10¹⁶ |
| 900 | 3×10¹⁹ | −0.284 | +426 | +482 | +473 | +445 | +404 | 1.04×10¹⁷ |
| 900 | 10²⁰ | −0.189 | +322 | +379 | +369 | +342 | +301 | 3.41×10¹⁷ |
| 900 | 3×10²⁰ | −0.099 | +229 | +286 | +272 | +248 | +208 | 9.69×10¹⁷ |
| 900 | 10²¹ | +0.009 | +130 | +186 | +164 | +148 | +110 | 2.71×10¹⁸ |

With four different tenths of the k-points left out of the fit, the mean S at 300 K and 10¹⁹ holes per cm³ is +415.1, +421.2, +413.0 and +414.3.

With electrons, BoltzTraP2's sums give the following, with S in μV/K:

| T (K) | Net doping per cm³ | Fermi level into the band (eV) | S xx | S yy | S zz | Mean S | Mean S in the second model | σ/τ (S/(m s)) |
| --- | --- | --- | --- | --- | --- | --- | --- | --- |
| 300 | 10¹⁷ | −0.170 | −746 | −751 | −674 | −747 | −702 | 1.23×10¹⁵ |
| 300 | 3×10¹⁷ | −0.142 | −651 | −657 | −580 | −652 | −607 | 3.68×10¹⁵ |
| 300 | 10¹⁸ | −0.111 | −547 | −553 | −476 | −548 | −504 | 1.22×10¹⁶ |
| 300 | 3×10¹⁸ | −0.082 | −453 | −458 | −381 | −454 | −409 | 3.66×10¹⁶ |
| 300 | 10¹⁹ | −0.050 | −349 | −355 | −278 | −351 | −307 | 1.21×10¹⁷ |
| 300 | 3×10¹⁹ | −0.019 | −256 | −261 | −185 | −257 | −216 | 3.53×10¹⁷ |
| 300 | 10²⁰ | +0.019 | −154 | −160 | −91 | −156 | −120 | 1.07×10¹⁸ |
| 300 | 3×10²⁰ | +0.068 | −63 | −72 | −63 | −68 | −35 | 2.46×10¹⁸ |
| 300 | 10²¹ | +0.165 | +71 | +57 | −57 | +58 | +37 | 2.65×10¹⁸ |
| 600 | 10¹⁷ | −0.396 | −789 | −796 | −782 | −793 | −768 | 7.45×10¹⁴ |
| 600 | 3×10¹⁷ | −0.339 | −694 | −701 | −688 | −698 | −673 | 2.24×10¹⁵ |
| 600 | 10¹⁸ | −0.277 | −591 | −598 | −585 | −594 | −570 | 7.45×10¹⁵ |
| 600 | 3×10¹⁸ | −0.220 | −496 | −503 | −490 | −500 | −475 | 2.23×10¹⁶ |
| 600 | 10¹⁹ | −0.157 | −392 | −399 | −388 | −396 | −371 | 7.38×10¹⁶ |
| 600 | 3×10¹⁹ | −0.099 | −297 | −304 | −296 | −301 | −277 | 2.17×10¹⁷ |
| 600 | 10²⁰ | −0.030 | −191 | −198 | −201 | −195 | −173 | 6.71×10¹⁷ |
| 600 | 3×10²⁰ | +0.043 | −88 | −96 | −133 | −93 | −77 | 1.61×10¹⁸ |
| 600 | 10²¹ | +0.182 | +78 | +70 | −31 | +69 | +26 | 1.83×10¹⁸ |
| 900 | 10¹⁷ | −0.634 | −806 | −810 | −855 | −809 | −805 | 5.15×10¹⁴ |
| 900 | 3×10¹⁷ | −0.549 | −712 | −715 | −763 | −715 | −710 | 1.55×10¹⁵ |
| 900 | 10¹⁸ | −0.456 | −608 | −612 | −661 | −611 | −606 | 5.15×10¹⁵ |
| 900 | 3×10¹⁸ | −0.370 | −513 | −517 | −567 | −516 | −512 | 1.54×10¹⁶ |
| 900 | 10¹⁹ | −0.276 | −409 | −413 | −464 | −412 | −408 | 5.11×10¹⁶ |
| 900 | 3×10¹⁹ | −0.189 | −314 | −317 | −371 | −317 | −313 | 1.50×10¹⁷ |
| 900 | 10²⁰ | −0.090 | −207 | −210 | −275 | −210 | −210 | 4.70×10¹⁷ |
| 900 | 3×10²⁰ | +0.013 | −103 | −105 | −199 | −107 | −117 | 1.16×10¹⁸ |
| 900 | 10²¹ | +0.200 | +28 | +59 | −181 | +34 | −84 | 1.45×10¹⁸ |

With four different tenths of the k-points left out of the fit, the mean S at 300 K and 10¹⁹ electrons per cm³ is −350.6, −350.5, −350.5 and −350.2.

### Limits

The error bar on a Seebeck coefficient from the bands alone is its largest change when a tenth of the k-points is left out of the fit. That covers the sampling alone, and not the functional or the model. Along [−1 1 0] and [0 0 1] the holes' mass is over 3, so their motion that way would be by hopping, and band transport's values along it aren't to be believed. Along [0 0 1] the electrons' mass is over 3, so their motion that way would be by hopping, and band transport's values along it aren't to be believed. Spin–orbit coupling is left out of S27, though heavy elements make up much of a band edge in the run that relaxed the cell, so that side's mass is uncertain. No power factor is given. It would need the static permittivity and the elastic constants of this cell from DFT. The bands are taken as rigid, and as they are at 0 K. Whether the crystal can be doped so far, or survives these temperatures, isn't decided here.
